# Simulated properties of Tl4Bi3Sb13, polymorph F1-1

Tl4Bi3Sb13 is treated as an alloy, with no charges. A structure search gave the polymorphs and their orderings their names. “The learned potential” is the interatomic potential of that search. These logs supplement a report on the compound, whose other calculations supply the inputs that aren't derived here.

F1-1, an ordered state, as relaxed in r²SCAN+rVV10 with no U, in fractional coordinates:
P1; a 8.737, b 9.273, c 15.461, α 86.9, β 89.6, γ 89.8
Tl 0.627 0.941 0.789
Tl 0.722 0.562 0.801
Tl 0.864 0.203 0.794
Tl 0.981 0.803 0.785
Tl 0.124 0.445 0.790
Tl 0.220 0.061 0.798
Tl 0.365 0.704 0.793
Tl 0.481 0.302 0.787
Bi 0.414 0.023 0.609
Bi 0.171 0.254 0.997
Bi 0.426 0.970 0.977
Bi 0.426 0.477 0.976
Bi 0.914 0.523 0.608
Bi 0.921 0.969 0.976
Sb 0.918 0.980 0.391
Sb 0.922 0.014 0.199
Sb 0.174 0.754 0.998
Sb 0.659 0.740 0.587
Sb 0.670 0.273 0.398
Sb 0.672 0.223 0.189
Sb 0.669 0.238 0.587
Sb 0.668 0.772 0.398
Sb 0.671 0.722 0.189
Sb 0.917 0.032 0.609
Sb 0.419 0.982 0.389
Sb 0.422 0.015 0.197
Sb 0.418 0.481 0.390
Sb 0.421 0.513 0.198
Sb 0.679 0.262 0.000
Sb 0.159 0.240 0.588
Sb 0.170 0.772 0.397
Sb 0.171 0.722 0.187
Sb 0.676 0.749 0.000
Sb 0.170 0.737 0.586
Sb 0.168 0.272 0.398
Sb 0.171 0.223 0.191
Sb 0.920 0.475 0.978
Sb 0.417 0.531 0.609
Sb 0.919 0.482 0.388
Sb 0.922 0.513 0.196
Tl has 9 to 11 neighbours at 3.18–3.85 Å (uncounted ones from 3.81); Bi has 6 or 7 neighbours at 2.97–3.60 Å (uncounted ones from 3.66); Sb has 4 to 7 neighbours at 2.88–3.54 Å (uncounted ones from 3.50).

A calculation below may use another cell or other axes, or relax the structure again.

## Charges and bonding of Tl4Bi3Sb13 in polymorph F1-1

It is one ordered structure, in space group P1.

Bader's analysis divides space at the surfaces across which the electron density has no gradient, so that each nucleus has a basin. The basins were found in the density of all electrons, rebuilt from the projector-augmented waves, with the weights of Yu and Trinkle in critic2. The smooth valence density was then added up in them, since a grid can't resolve the cusps at the nuclei.

The cell has 40 atoms, and these vectors in Å, which fix the axes x, y and z and all fractional coordinates: a₁ = (8.7369, 0.0088, 0.0043); a₂ = (0.0304, 9.2734, 0.0144); a₃ = (0.1120, 0.8231, 15.4390). The density is that of r²SCAN+rVV10 in VASP at 600 eV, on a 4×4×2 mesh of k-points, and is tabulated on a grid of 128×144×240 points.

```
       N       E                     dE             d eps       ncg     rms          rms(c)
DAV:   1    -0.142566038064E+04   -0.14257E+04   -0.10029E+01 21176   0.236E+01    0.160E+00
DAV:   2    -0.142578303913E+04   -0.12266E+00   -0.15278E+00 24360   0.188E+01    0.964E-01
DAV:   3    -0.142581980474E+04   -0.36766E-01   -0.24739E-01 27312   0.544E+00    0.694E-01
DAV:   4    -0.142583732495E+04   -0.17520E-01   -0.74393E-02 27376   0.264E+00    0.399E-01
DAV:   5    -0.142584124282E+04   -0.39179E-02   -0.17950E-02 25824   0.215E+00    0.174E-01
DAV:   6    -0.142584176714E+04   -0.52432E-03   -0.50496E-03 26856   0.976E-01    0.715E-02
DAV:   7    -0.142584180566E+04   -0.38522E-04   -0.13317E-03 24992   0.312E-01    0.412E-02
DAV:   8    -0.142584178162E+04    0.24035E-04   -0.29870E-04 17232   0.202E-01    0.157E-02
DAV:   9    -0.142584181471E+04   -0.33081E-04   -0.65062E-05 11808   0.146E-01    0.694E-03
DAV:  10    -0.142584181473E+04   -0.26499E-07   -0.14882E-05  9376   0.832E-02
   1 F= -.14258418E+04 E0= -.14258216E+04  d E =-.404742E-01
```

This is critic2's table, with the atoms in order of atomic number. Volumes are in bohr³, each of 0.14818 Å³. The last column has the valence electrons in each basin, and the columns cp, ncp and mult, which label the sites, aren't used. Nor are Pop and Lap, the sums of the whole density and its Laplacian, which the cusps spoil.

```
* Integrated atomic properties
# Integrable properties 1 to 4
# Id   cp   ncp   Name  Z   mult     Volume            Pop             Lap          electrons
  1    1    1      Sb   51  --   2.13623313E+02  4.93347867E+01  2.33164603E-01  1.49768250E+01
  2    2    2      Sb   51  --   2.15782156E+02  5.37696057E+01 -9.63194978E-01  1.50056022E+01
  3    3    3      Sb   51  --   2.17608829E+02  4.91567638E+01  8.21563571E-01  1.51493097E+01
  4    4    4      Sb   51  --   2.16473353E+02  4.93223770E+01 -5.03184179E-01  1.51108094E+01
  5    5    5      Sb   51  --   2.10943432E+02  4.90466599E+01  2.22067569E-01  1.49884636E+01
  6    6    6      Sb   51  --   2.10539669E+02  5.10958313E+01  8.02539320E-02  1.49893088E+01
  7    7    7      Sb   51  --   2.15826128E+02  4.95584087E+01 -4.66177102E-01  1.51183693E+01
  8    8    8      Sb   51  --   2.10794469E+02  4.90760269E+01  1.31275424E-01  1.49906123E+01
  9    9    9      Sb   51  --   2.11231814E+02  5.10486284E+01  1.58830541E-01  1.49891666E+01
  10   10   10     Sb   51  --   2.16916905E+02  4.93424908E+01  6.02352544E-01  1.51312280E+01
  11   11   11     Sb   51  --   2.14274348E+02  4.89345962E+01 -3.32841123E-01  1.50023817E+01
  12   12   12     Sb   51  --   2.15566870E+02  5.06494021E+01  1.79794383E-01  1.50022817E+01
  13   13   13     Sb   51  --   2.13493050E+02  4.89974214E+01  6.17125102E-02  1.49764334E+01
  14   14   14     Sb   51  --   2.14802304E+02  4.96943821E+01 -4.05022191E-01  1.50056319E+01
  15   15   15     Sb   51  --   2.18915458E+02  5.35193179E+01  1.27278381E-01  1.51457910E+01
  16   16   16     Sb   51  --   2.16615709E+02  4.92364906E+01 -3.97751134E-01  1.51178926E+01
  17   17   17     Sb   51  --   2.10754625E+02  4.94858748E+01 -4.56409880E-01  1.49890258E+01
  18   18   18     Sb   51  --   2.11571750E+02  6.04575408E+01 -6.23144763E-01  1.49896350E+01
  19   19   19     Sb   51  --   2.13045975E+02  4.95696464E+01  2.32179270E-01  1.51218595E+01
  20   20   20     Sb   51  --   2.15840118E+02  4.94060200E+01  2.14756238E-02  1.51161981E+01
  21   21   21     Sb   51  --   2.10155542E+02  4.89974535E+01 -1.28206118E+00  1.49842916E+01
  22   22   22     Sb   51  --   2.12767196E+02  6.23154947E+01  2.07554526E+00  1.50239860E+01
  23   23   23     Sb   51  --   2.14292122E+02  4.93735893E+01  3.22331471E+00  1.51360929E+01
  24   24   24     Sb   51  --   2.17418831E+02  4.93187241E+01  5.34241638E-01  1.51346245E+01
  25   25   25     Sb   51  --   2.14296831E+02  4.90448514E+01 -1.11903246E+00  1.50087859E+01
  26   26   26     Sb   51  --   2.11663107E+02  8.46348784E+01 -3.32939995E+00  1.49752727E+01
  27   27   27     Tl   81  --   1.94035655E+02  7.45895238E+01  2.07591933E-01  1.48884770E+01
  28   28   28     Tl   81  --   1.92898126E+02  7.82203842E+01 -1.67960093E-01  1.48800583E+01
  29   29   29     Tl   81  --   1.93951126E+02  7.46072161E+01 -7.86471567E-02  1.48667393E+01
  30   30   30     Tl   81  --   1.94535738E+02  7.36531651E+01 -1.42052213E-01  1.48643331E+01
  31   31   31     Tl   81  --   1.93846413E+02  7.97346959E+01  2.44640778E-01  1.48734604E+01
  32   32   32     Tl   81  --   1.94479968E+02  7.75910573E+01  2.08716094E-01  1.49103441E+01
  33   33   33     Tl   81  --   1.93262642E+02  7.42343800E+01 -2.39485864E-02  1.48714626E+01
  34   34   34     Tl   81  --   1.96286451E+02  7.49355131E+01  2.88215360E-01  1.48616922E+01
  35   35   35     Bi   83  --   2.18489860E+02  8.47635417E+01  2.12113057E-01  1.69345851E+01
  36   36   36     Bi   83  --   2.22156417E+02  8.10895821E+01 -9.00461201E-01  1.69898659E+01
  37   37   37     Bi   83  --   2.23001933E+02  7.60469060E+01  1.86062557E-01  1.69924876E+01
  38   38   38     Bi   83  --   2.18850850E+02  7.78489603E+01  3.18459012E-01  1.69786291E+01
  39   39   39     Bi   83  --   2.18640551E+02  8.73540892E+01  1.32641712E+00  1.69333425E+01
  40   40   40     Bi   83  --   2.20873471E+02  7.92487981E+01 -5.05977664E-01  1.69746470E+01
------------------------------------------------------------------------------------------------
  Sum                            8.44052311E+03  2.44830508E+03 -1.36986311E-10  6.12000003E+02
```

critic2 took 19.3 s, reading the grids included, with 16 threads (AMD EPYC).

The basins hold 612.000 of the cell's 612 valence electrons, and fill 1250.76 of its 1250.76 Å³. An atom's charge is the valence count that the calculation gives it, less the electrons N in its basin. Its radius is that of a sphere of the basin's volume.

| Site | Atoms | Fractional position | Valence | N | Charge (e) | Volume (Å³) | Radius (Å) |
| --- | --- | --- | --- | --- | --- | --- | --- |
| Tl1 | 1 | 0.627 0.941 0.789 | 15 | 14.889 | +0.111 | 28.75 | 1.90 |
| Tl2 | 1 | 0.722 0.562 0.801 | 15 | 14.880 | +0.120 | 28.58 | 1.90 |
| Tl3 | 1 | 0.864 0.203 0.794 | 15 | 14.867 | +0.133 | 28.74 | 1.90 |
| Tl4 | 1 | 0.981 0.803 0.785 | 15 | 14.864 | +0.136 | 28.83 | 1.90 |
| Tl5 | 1 | 0.124 0.445 0.790 | 15 | 14.873 | +0.127 | 28.73 | 1.90 |
| Tl6 | 1 | 0.220 0.061 0.798 | 15 | 14.910 | +0.090 | 28.82 | 1.90 |
| Tl7 | 1 | 0.365 0.704 0.793 | 15 | 14.871 | +0.129 | 28.64 | 1.90 |
| Tl8 | 1 | 0.481 0.302 0.787 | 15 | 14.862 | +0.138 | 29.09 | 1.91 |
| Bi1 | 1 | 0.414 0.023 0.609 | 17 | 16.935 | +0.065 | 32.38 | 1.98 |
| Bi2 | 1 | 0.171 0.254 0.997 | 17 | 16.990 | +0.010 | 32.92 | 1.99 |
| Bi3 | 1 | 0.426 0.970 0.977 | 17 | 16.992 | +0.008 | 33.05 | 1.99 |
| Bi4 | 1 | 0.426 0.477 0.976 | 17 | 16.979 | +0.021 | 32.43 | 1.98 |
| Bi5 | 1 | 0.914 0.523 0.608 | 17 | 16.933 | +0.067 | 32.40 | 1.98 |
| Bi6 | 1 | 0.921 0.969 0.976 | 17 | 16.975 | +0.025 | 32.73 | 1.98 |
| Sb1 | 1 | 0.918 0.980 0.391 | 15 | 14.977 | +0.023 | 31.66 | 1.96 |
| Sb2 | 1 | 0.922 0.014 0.199 | 15 | 15.006 | -0.006 | 31.98 | 1.97 |
| Sb3 | 1 | 0.174 0.754 0.998 | 15 | 15.149 | -0.149 | 32.25 | 1.97 |
| Sb4 | 1 | 0.659 0.740 0.587 | 15 | 15.111 | -0.111 | 32.08 | 1.97 |
| Sb5 | 1 | 0.670 0.273 0.398 | 15 | 14.989 | +0.011 | 31.26 | 1.95 |
| Sb6 | 1 | 0.672 0.223 0.189 | 15 | 14.989 | +0.011 | 31.20 | 1.95 |
| Sb7 | 1 | 0.669 0.238 0.587 | 15 | 15.118 | -0.118 | 31.98 | 1.97 |
| Sb8 | 1 | 0.668 0.772 0.398 | 15 | 14.991 | +0.009 | 31.24 | 1.95 |
| Sb9 | 1 | 0.671 0.722 0.189 | 15 | 14.989 | +0.011 | 31.30 | 1.96 |
| Sb10 | 1 | 0.917 0.032 0.609 | 15 | 15.131 | -0.131 | 32.14 | 1.97 |
| Sb11 | 1 | 0.419 0.982 0.389 | 15 | 15.002 | -0.002 | 31.75 | 1.96 |
| Sb12 | 1 | 0.422 0.015 0.197 | 15 | 15.002 | -0.002 | 31.94 | 1.97 |
| Sb13 | 1 | 0.418 0.481 0.390 | 15 | 14.976 | +0.024 | 31.64 | 1.96 |
| Sb14 | 1 | 0.421 0.513 0.198 | 15 | 15.006 | -0.006 | 31.83 | 1.97 |
| Sb15 | 1 | 0.679 0.262 0.000 | 15 | 15.146 | -0.146 | 32.44 | 1.98 |
| Sb16 | 1 | 0.159 0.240 0.588 | 15 | 15.118 | -0.118 | 32.10 | 1.97 |
| Sb17 | 1 | 0.170 0.772 0.397 | 15 | 14.989 | +0.011 | 31.23 | 1.95 |
| Sb18 | 1 | 0.171 0.722 0.187 | 15 | 14.990 | +0.010 | 31.35 | 1.96 |
| Sb19 | 1 | 0.676 0.749 0.000 | 15 | 15.122 | -0.122 | 31.57 | 1.96 |
| Sb20 | 1 | 0.170 0.737 0.586 | 15 | 15.116 | -0.116 | 31.98 | 1.97 |
| Sb21 | 1 | 0.168 0.272 0.398 | 15 | 14.984 | +0.016 | 31.14 | 1.95 |
| Sb22 | 1 | 0.171 0.223 0.191 | 15 | 15.024 | -0.024 | 31.53 | 1.96 |
| Sb23 | 1 | 0.920 0.475 0.978 | 15 | 15.136 | -0.136 | 31.75 | 1.96 |
| Sb24 | 1 | 0.417 0.531 0.609 | 15 | 15.135 | -0.135 | 32.22 | 1.97 |
| Sb25 | 1 | 0.919 0.482 0.388 | 15 | 15.009 | -0.009 | 31.76 | 1.96 |
| Sb26 | 1 | 0.922 0.513 0.196 | 15 | 14.975 | +0.025 | 31.37 | 1.96 |

For an error bar the charges were found again in r²SCAN with lighter settings: 500 eV, a 3×3×2 mesh, a grid of 108×120×192 points and no rVV10.

```
* Integrated atomic properties
# Integrable properties 1 to 4
# Id   cp   ncp   Name  Z   mult     Volume            Pop             Lap          electrons
  1    1    1      Sb   51  --   2.13561481E+02  4.99901960E+01 -5.93317388E-01  1.49760130E+01
  2    2    2      Sb   51  --   2.15765770E+02  4.83569588E+01  8.45775902E-01  1.50055963E+01
  3    3    3      Sb   51  --   2.17610906E+02  4.84981025E+01 -2.68632849E-01  1.51496656E+01
  4    4    4      Sb   51  --   2.16494278E+02  5.03532231E+01  1.48460269E+00  1.51122324E+01
  5    5    5      Sb   51  --   2.11004915E+02  4.83683750E+01  1.19520060E-01  1.49898485E+01
  6    6    6      Sb   51  --   2.10560940E+02  4.90461000E+01  3.48183489E-01  1.49895961E+01
  7    7    7      Sb   51  --   2.15786534E+02  4.84309025E+01 -6.27756866E-03  1.51184736E+01
  8    8    8      Sb   51  --   2.10804616E+02  4.83759359E+01  2.31203304E+00  1.49902485E+01
  9    9    9      Sb   51  --   2.11286596E+02  4.79231508E+01  2.10576079E+00  1.49898659E+01
  10   10   10     Sb   51  --   2.17050030E+02  6.56467465E+01  3.49333081E-01  1.51363525E+01
  11   11   11     Sb   51  --   2.14234979E+02  4.92305364E+01 -5.04844301E-01  1.50019610E+01
  12   12   12     Sb   51  --   2.15516899E+02  4.92943055E+01  2.42274109E-02  1.50017999E+01
  13   13   13     Sb   51  --   2.13409222E+02  5.09443831E+01 -1.64023738E-01  1.49751605E+01
  14   14   14     Sb   51  --   2.14792633E+02  4.86031629E+01  9.65255714E-01  1.50060326E+01
  15   15   15     Sb   51  --   2.18878053E+02  4.88937491E+01  2.50548877E+00  1.51455137E+01
  16   16   16     Sb   51  --   2.16624139E+02  5.30703311E+01 -1.10303423E+00  1.51187472E+01
  17   17   17     Sb   51  --   2.10810211E+02  4.87112794E+01 -3.49487374E-01  1.49901745E+01
  18   18   18     Sb   51  --   2.11596058E+02  4.85707347E+01 -4.59825444E-01  1.49902056E+01
  19   19   19     Sb   51  --   2.13024023E+02  1.41918177E+02 -1.18562223E+01  1.51227216E+01
  20   20   20     Sb   51  --   2.15795849E+02  4.76957434E+01  1.85905507E-01  1.51162601E+01
  21   21   21     Sb   51  --   2.10189590E+02  4.85075773E+01  1.12362699E+00  1.49843709E+01
  22   22   22     Sb   51  --   2.12790172E+02  4.84797471E+01 -5.46315282E-01  1.50236268E+01
  23   23   23     Sb   51  --   2.14508156E+02  4.91480448E+01  1.29924033E+00  1.51426998E+01
  24   24   24     Sb   51  --   2.17593612E+02  5.21701243E+01 -7.60015404E-01  1.51406926E+01
  25   25   25     Sb   51  --   2.14264027E+02  4.91156342E+01 -2.96347689E-01  1.50087534E+01
  26   26   26     Sb   51  --   2.11600362E+02  4.74062999E+01  7.32176959E-03  1.49746874E+01
  27   27   27     Tl   81  --   1.93911825E+02  7.44582524E+01  2.08777377E+00  1.48805864E+01
  28   28   28     Tl   81  --   1.92775816E+02  7.78386637E+01  1.05149818E+00  1.48729904E+01
  29   29   29     Tl   81  --   1.93779797E+02  7.36836139E+01  1.48998238E+00  1.48624577E+01
  30   30   30     Tl   81  --   1.94292733E+02  8.21150604E+01 -1.06500411E+00  1.48576835E+01
  31   31   31     Tl   81  --   1.93700879E+02  7.38410045E+01  3.38242641E-01  1.48654184E+01
  32   32   32     Tl   81  --   1.94325073E+02  7.68581304E+01 -1.78989122E-01  1.49029706E+01
  33   33   33     Tl   81  --   1.93071809E+02  7.37680417E+01  1.38471028E+00  1.48669957E+01
  34   34   34     Tl   81  --   1.96054674E+02  9.08299020E+01 -1.54618117E+00  1.48554077E+01
  35   35   35     Bi   83  --   2.18706001E+02  8.62173822E+01  5.45236554E-01  1.69404093E+01
  36   36   36     Bi   83  --   2.22140531E+02  7.59582841E+01  5.93750770E-01  1.69904440E+01
  37   37   37     Bi   83  --   2.23246953E+02  7.59284019E+01  2.78880756E-02  1.69988824E+01
  38   38   38     Bi   83  --   2.19054654E+02  7.81994310E+01 -4.79015949E-01  1.69847461E+01
  39   39   39     Bi   83  --   2.18872516E+02  8.00951531E+01 -3.62925694E-02  1.69398142E+01
  40   40   40     Bi   83  --   2.21035799E+02  7.58841327E+01 -9.81531696E-01  1.69798931E+01
------------------------------------------------------------------------------------------------
  Sum                            8.44052311E+03  2.48242497E+03 -1.60266245E-10  6.12000000E+02
```

critic2 took 11.2 s, reading the grids included, with 16 threads (AMD EPYC).

The error bar is the size of the change in each element's mean. It covers the settings, but neither the functional nor the choice of how to divide space.

| Element | First run (e) | Lighter settings (e) | ± |
| --- | --- | --- | --- |
| Tl | +0.123 | +0.129 | 0.007 |
| Bi | +0.033 | +0.028 | 0.005 |
| Sb | -0.045 | -0.046 | 0.001 |

Hirshfeld's rule divides space otherwise. It shares the density at each point among the atoms in proportion to their free, neutral densities, and usually gives smaller charges. Here it was applied to the smooth valence density of the first run.

```
* Integrated atomic properties
# Integrable properties 1 to 4
# Id   cp   ncp   Name  Z   mult     Volume            Pop             Lap          electrons
  1    1    1      Sb   51  --   2.14503647E+02  4.93498992E+01  9.19541108E-03  1.49919620E+01
  2    2    2      Sb   51  --   2.15014500E+02  5.37644443E+01  1.67156664E-03  1.50004550E+01
  3    3    3      Sb   51  --   2.09645753E+02  4.90440533E+01  6.71683751E-03  1.50358518E+01
  4    4    4      Sb   51  --   2.10204145E+02  4.92331447E+01 -7.79830036E-03  1.50211129E+01
  5    5    5      Sb   51  --   2.11684498E+02  4.90515828E+01  1.26815784E-03  1.49934050E+01
  6    6    6      Sb   51  --   2.11417120E+02  5.11003259E+01  1.70917422E-03  1.49938286E+01
  7    7    7      Sb   51  --   2.09443715E+02  4.94660750E+01 -2.93132719E-03  1.50254230E+01
  8    8    8      Sb   51  --   2.11518706E+02  4.90789722E+01  3.42679080E-05  1.49935776E+01
  9    9    9      Sb   51  --   2.11825454E+02  5.10529198E+01  4.20515267E-03  1.49934823E+01
  10   10   10     Sb   51  --   2.11089366E+02  4.92569325E+01  2.29258513E-04  1.50446585E+01
  11   11   11     Sb   51  --   2.13778087E+02  4.89314593E+01  4.01838451E-03  1.49992412E+01
  12   12   12     Sb   51  --   2.14974638E+02  5.06460187E+01  4.74737571E-03  1.49989070E+01
  13   13   13     Sb   51  --   2.14382695E+02  4.90132956E+01  8.63932147E-03  1.49923356E+01
  14   14   14     Sb   51  --   2.14101740E+02  4.96891147E+01  3.62002878E-03  1.50003710E+01
  15   15   15     Sb   51  --   2.10613811E+02  5.34060686E+01 -1.92447418E-02  1.50320428E+01
  16   16   16     Sb   51  --   2.10058330E+02  4.91430232E+01 -9.38295107E-03  1.50239294E+01
  17   17   17     Sb   51  --   2.11537943E+02  4.94904173E+01  1.73825211E-03  1.49935850E+01
  18   18   18     Sb   51  --   2.12224619E+02  6.04614204E+01 -6.67565530E-04  1.49935415E+01
  19   19   19     Sb   51  --   2.06648903E+02  4.94745961E+01  2.43543325E-02  1.50260078E+01
  20   20   20     Sb   51  --   2.09478481E+02  4.93150616E+01 -2.14362112E-03  1.50246259E+01
  21   21   21     Sb   51  --   2.11206212E+02  4.90051348E+01  4.04821065E-03  1.49919946E+01
  22   22   22     Sb   51  --   2.11774941E+02  6.22975652E+01  9.77035898E-03  1.50058408E+01
  23   23   23     Sb   51  --   2.08477033E+02  4.92872359E+01  3.13418843E-02  1.50484250E+01
  24   24   24     Sb   51  --   2.11373016E+02  4.92318333E+01 -4.77579323E-03  1.50467769E+01
  25   25   25     Sb   51  --   2.13515983E+02  4.90381472E+01  4.82615085E-03  1.50020778E+01
  26   26   26     Sb   51  --   2.12745815E+02  8.46521766E+01 -3.32155701E-03  1.49925976E+01
  27   27   27     Tl   81  --   1.99556199E+02  7.46748668E+01 -1.11028089E-02  1.49751303E+01
  28   28   28     Tl   81  --   1.98829681E+02  7.83130989E+01 -2.07170146E-02  1.49742341E+01
  29   29   29     Tl   81  --   2.00124216E+02  7.47066528E+01 -7.35050458E-04  1.49673790E+01
  30   30   30     Tl   81  --   2.01030509E+02  7.37552943E+01  6.89620643E-03  1.49676196E+01
  31   31   31     Tl   81  --   1.99939236E+02  7.98290405E+01 -7.18975078E-03  1.49691033E+01
  32   32   32     Tl   81  --   1.98989949E+02  7.76609170E+01 -2.59664307E-02  1.49816616E+01
  33   33   33     Tl   81  --   1.99303892E+02  7.43313871E+01 -4.11326708E-03  1.49697293E+01
  34   34   34     Tl   81  --   2.02702336E+02  7.50375675E+01  7.64676036E-03  1.49648787E+01
  35   35   35     Bi   83  --   2.22799098E+02  8.48161783E+01  1.12056978E-02  1.69866390E+01
  36   36   36     Bi   83  --   2.22485785E+02  8.10880500E+01 -3.34313261E-02  1.69883474E+01
  37   37   37     Bi   83  --   2.24315701E+02  7.60581609E+01 -7.77743344E-03  1.70031009E+01
  38   38   38     Bi   83  --   2.21177230E+02  7.78735054E+01  1.36137980E-02  1.70024869E+01
  39   39   39     Bi   83  --   2.22960251E+02  8.74073217E+01  7.66601672E-03  1.69860840E+01
  40   40   40     Bi   83  --   2.23069874E+02  7.92721164E+01 -7.86366606E-03  1.69975524E+01
------------------------------------------------------------------------------------------------
  Sum                            8.44052311E+03  2.44830508E+03  3.32810135E-10  6.12000003E+02
```

critic2 took 29.0 s, reading the grids included, with 16 threads (AMD EPYC).

| Element | Valence | Mean N | Hirshfeld charge (e) | Bader charge (e) |
| --- | --- | --- | --- | --- |
| Tl | 15 | 14.971 | +0.029 | +0.123 |
| Bi | 17 | 16.994 | +0.006 | +0.033 |
| Sb | 15 | 15.010 | -0.010 | -0.045 |

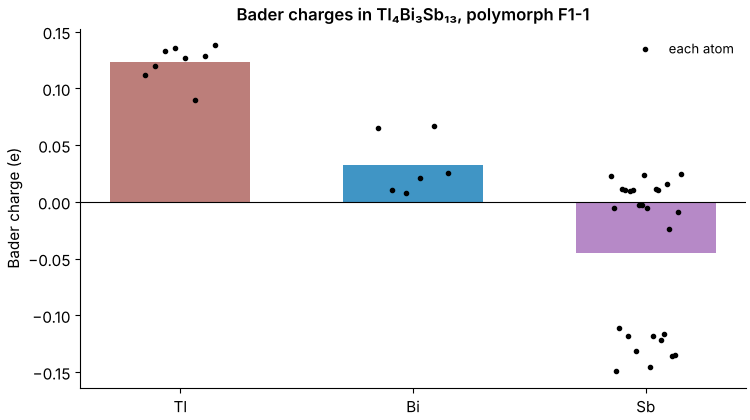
The Bader charge of each atom (dots) and each element's mean (bars).

Neighbours are pairs with no third atom in the sphere that they span, and within 1.2 times either atom's nearest distance, with each distance scaled by the two covalent radii. A contact with under a fifth of the density of the densest one between the same elements is left out, as is one whose line dips twice. Along each pair's straight line the density of all electrons was interpolated, and its least value found. That lies close to the bond critical point of an unbent bond. It is low where closed shells touch, and higher where electrons are shared. Its place divides the distance into two radii.

| Pair | Distance (Å) | In the cell | Least density (e/Å³) | First radius (Å) | Second radius (Å) |
| --- | --- | --- | --- | --- | --- |
| Sb10–Sb16 | 2.878 | 1 | 0.368 | 1.44 | 1.44 |
| Sb24–Sb4 | 2.880 | 1 | 0.367 | 1.44 | 1.44 |
| Sb10–Sb7 | 2.889 | 1 | 0.360 | 1.44 | 1.44 |
| Sb20–Sb24 | 2.889 | 1 | 0.361 | 1.44 | 1.44 |
| Sb15–Sb23 | 2.898 | 1 | 0.356 | 1.45 | 1.45 |
| Sb12–Sb22 | 2.913 | 1 | 0.356 | 1.46 | 1.46 |
| Sb26–Sb9 | 2.914 | 1 | 0.356 | 1.46 | 1.46 |
| Sb1–Sb17 | 2.915 | 1 | 0.355 | 1.46 | 1.46 |
| Sb11–Sb8 | 2.915 | 1 | 0.355 | 1.46 | 1.46 |
| Sb13–Sb5 | 2.915 | 1 | 0.355 | 1.46 | 1.46 |
| Sb14–Sb18 | 2.915 | 1 | 0.355 | 1.46 | 1.46 |
| Sb18–Sb26 | 2.915 | 1 | 0.356 | 1.46 | 1.46 |
| Sb2–Sb6 | 2.916 | 1 | 0.355 | 1.46 | 1.46 |
| Sb2–Sb22 | 2.917 | 1 | 0.353 | 1.46 | 1.46 |
| Sb21–Sb25 | 2.917 | 1 | 0.354 | 1.46 | 1.46 |
| Sb25–Sb5 | 2.917 | 1 | 0.354 | 1.46 | 1.46 |
| Sb12–Sb6 | 2.918 | 1 | 0.354 | 1.46 | 1.46 |
| Sb17–Sb20 | 2.918 | 1 | 0.350 | 1.46 | 1.46 |
| Sb18–Sb3 | 2.918 | 1 | 0.350 | 1.46 | 1.46 |
| Sb19–Sb9 | 2.918 | 1 | 0.349 | 1.46 | 1.46 |
| Sb11–Sb17 | 2.919 | 1 | 0.353 | 1.46 | 1.46 |
| Sb1–Sb8 | 2.920 | 1 | 0.353 | 1.46 | 1.46 |
| Sb4–Sb8 | 2.921 | 1 | 0.349 | 1.46 | 1.46 |
| Sb13–Sb21 | 2.921 | 1 | 0.353 | 1.46 | 1.46 |
| Sb14–Sb9 | 2.921 | 1 | 0.353 | 1.46 | 1.46 |
| Sb5–Sb7 | 2.924 | 1 | 0.347 | 1.46 | 1.46 |
| Sb15–Sb6 | 2.926 | 1 | 0.346 | 1.46 | 1.46 |
| Sb16–Sb21 | 2.932 | 1 | 0.343 | 1.47 | 1.47 |
| Sb11–Sb12 | 2.966 | 1 | 0.328 | 1.48 | 1.48 |
| Sb1–Sb2 | 2.970 | 1 | 0.327 | 1.49 | 1.49 |
| Sb25–Sb26 | 2.972 | 1 | 0.326 | 1.49 | 1.49 |
| Sb13–Sb14 | 2.976 | 1 | 0.325 | 1.49 | 1.49 |
| Sb21–Sb22 | 3.258 | 1 | 0.195 | 1.63 | 1.63 |
| Sb5–Sb6 | 3.292 | 1 | 0.184 | 1.65 | 1.65 |
| Sb8–Sb9 | 3.299 | 1 | 0.181 | 1.65 | 1.65 |
| Sb17–Sb18 | 3.307 | 1 | 0.179 | 1.65 | 1.65 |
| Sb19–Sb23 | 3.346 | 1 | 0.166 | 1.67 | 1.67 |
| Sb23–Sb26 | 3.411 | 1 | 0.159 | 1.71 | 1.71 |
| Sb1–Sb10 | 3.430 | 1 | 0.154 | 1.72 | 1.72 |
| Sb13–Sb24 | 3.436 | 1 | 0.153 | 1.72 | 1.72 |
| Sb23–Sb3 | 3.442 | 1 | 0.141 | 1.72 | 1.72 |
| Sb22–Sb26 | 3.455 | 1 | 0.139 | 1.73 | 1.73 |
| Sb13–Sb17 | 3.464 | 1 | 0.137 | 1.73 | 1.73 |
| Sb25–Sb8 | 3.466 | 1 | 0.137 | 1.73 | 1.73 |
| Sb14–Sb6 | 3.467 | 1 | 0.136 | 1.73 | 1.73 |
| Sb11–Sb21 | 3.473 | 1 | 0.135 | 1.74 | 1.74 |
| Sb26–Sb6 | 3.475 | 1 | 0.134 | 1.74 | 1.74 |
| Sb1–Sb5 | 3.477 | 1 | 0.134 | 1.74 | 1.74 |
| Sb18–Sb2 | 3.478 | 1 | 0.134 | 1.74 | 1.74 |
| Sb14–Sb22 | 3.485 | 1 | 0.132 | 1.74 | 1.74 |
| Sb13–Sb8 | 3.486 | 1 | 0.132 | 1.74 | 1.74 |
| Sb12–Sb9 | 3.487 | 1 | 0.132 | 1.74 | 1.74 |
| Sb17–Sb25 | 3.488 | 1 | 0.131 | 1.74 | 1.74 |
| Sb1–Sb21 | 3.495 | 1 | 0.130 | 1.75 | 1.75 |
| Sb11–Sb5 | 3.498 | 1 | 0.129 | 1.75 | 1.75 |
| Sb2–Sb9 | 3.499 | 1 | 0.130 | 1.75 | 1.75 |
| Bi6–Sb19 | 2.969 | 1 | 0.329 | 1.48 | 1.48 |
| Bi6–Sb3 | 2.984 | 1 | 0.320 | 1.49 | 1.49 |
| Bi4–Sb15 | 2.988 | 1 | 0.318 | 1.49 | 1.49 |
| Bi3–Sb3 | 2.989 | 1 | 0.321 | 1.49 | 1.49 |
| Bi2–Sb23 | 2.994 | 1 | 0.315 | 1.53 | 1.47 |
| Bi3–Sb19 | 2.995 | 1 | 0.315 | 1.50 | 1.50 |
| Bi5–Sb20 | 3.000 | 1 | 0.316 | 1.50 | 1.50 |
| Bi5–Sb4 | 3.001 | 1 | 0.313 | 1.50 | 1.50 |
| Bi1–Sb7 | 3.002 | 1 | 0.314 | 1.50 | 1.50 |
| Bi1–Sb16 | 3.005 | 1 | 0.311 | 1.50 | 1.50 |
| Bi2–Sb22 | 3.007 | 1 | 0.314 | 1.50 | 1.50 |
| Bi4–Sb19 | 3.381 | 1 | 0.159 | 1.69 | 1.69 |
| Bi4–Sb3 | 3.401 | 1 | 0.153 | 1.70 | 1.70 |
| Bi5–Sb16 | 3.405 | 1 | 0.153 | 1.70 | 1.70 |
| Bi1–Sb4 | 3.410 | 1 | 0.152 | 1.71 | 1.71 |
| Bi5–Sb7 | 3.436 | 1 | 0.146 | 1.72 | 1.72 |
| Bi5–Sb25 | 3.443 | 1 | 0.155 | 1.72 | 1.72 |
| Bi1–Sb11 | 3.445 | 1 | 0.154 | 1.72 | 1.72 |
| Bi1–Sb20 | 3.449 | 1 | 0.144 | 1.72 | 1.72 |
| Bi3–Sb12 | 3.453 | 1 | 0.152 | 1.73 | 1.73 |
| Bi6–Sb15 | 3.463 | 1 | 0.140 | 1.73 | 1.73 |
| Bi4–Sb14 | 3.466 | 1 | 0.150 | 1.73 | 1.73 |
| Bi6–Sb2 | 3.492 | 1 | 0.144 | 1.75 | 1.75 |
| Bi3–Sb15 | 3.538 | 1 | 0.122 | 1.77 | 1.77 |
| Bi2–Bi4 | 3.049 | 1 | 0.300 | 1.52 | 1.52 |
| Bi2–Bi6 | 3.468 | 1 | 0.140 | 1.73 | 1.73 |
| Bi2–Bi3 | 3.471 | 1 | 0.138 | 1.74 | 1.74 |
| Tl1–Tl7 | 3.177 | 1 | 0.176 | 1.59 | 1.59 |
| Tl2–Tl4 | 3.189 | 1 | 0.173 | 1.59 | 1.59 |
| Tl6–Tl8 | 3.190 | 1 | 0.173 | 1.59 | 1.59 |
| Tl3–Tl5 | 3.193 | 1 | 0.171 | 1.60 | 1.60 |
| Tl4–Tl6 | 3.203 | 1 | 0.169 | 1.60 | 1.60 |
| Tl5–Tl7 | 3.204 | 1 | 0.168 | 1.60 | 1.60 |
| Tl1–Tl3 | 3.209 | 1 | 0.166 | 1.60 | 1.60 |
| Tl2–Tl8 | 3.223 | 1 | 0.163 | 1.61 | 1.61 |
| Tl1–Tl4 | 3.347 | 1 | 0.129 | 1.67 | 1.67 |
| Tl3–Tl6 | 3.372 | 1 | 0.124 | 1.69 | 1.69 |
| Tl2–Tl7 | 3.384 | 1 | 0.121 | 1.69 | 1.69 |
| Tl5–Tl8 | 3.384 | 1 | 0.120 | 1.69 | 1.69 |
| Tl3–Tl8 | 3.468 | 1 | 0.111 | 1.73 | 1.73 |
| Tl4–Tl7 | 3.469 | 1 | 0.111 | 1.73 | 1.73 |
| Tl4–Tl5 | 3.539 | 1 | 0.094 | 1.77 | 1.77 |
| Tl6–Tl7 | 3.543 | 1 | 0.094 | 1.77 | 1.77 |
| Tl2–Tl3 | 3.551 | 1 | 0.092 | 1.78 | 1.78 |
| Tl1–Tl8 | 3.574 | 1 | 0.089 | 1.79 | 1.79 |
| Tl1–Tl2 | 3.604 | 1 | 0.092 | 1.80 | 1.80 |
| Tl5–Tl6 | 3.645 | 1 | 0.087 | 1.82 | 1.82 |
| Tl2–Tl5 | 3.680 | 1 | 0.075 | 1.84 | 1.84 |
| Tl1–Tl6 | 3.722 | 1 | 0.072 | 1.86 | 1.86 |
| Tl6–Bi3 | 3.378 | 1 | 0.148 | 1.66 | 1.72 |
| Tl1–Bi3 | 3.399 | 1 | 0.145 | 1.67 | 1.73 |
| Tl6–Bi1 | 3.401 | 1 | 0.145 | 1.67 | 1.73 |
| Tl5–Bi5 | 3.408 | 1 | 0.141 | 1.67 | 1.74 |
| Tl1–Bi1 | 3.411 | 1 | 0.140 | 1.67 | 1.74 |
| Tl4–Bi6 | 3.438 | 1 | 0.136 | 1.68 | 1.75 |
| Tl2–Bi5 | 3.446 | 1 | 0.135 | 1.69 | 1.76 |
| Tl8–Bi4 | 3.446 | 1 | 0.133 | 1.69 | 1.76 |
| Tl7–Bi4 | 3.470 | 1 | 0.127 | 1.67 | 1.80 |
| Tl3–Bi6 | 3.494 | 1 | 0.122 | 1.68 | 1.82 |
| Tl5–Bi2 | 3.596 | 1 | 0.094 | 1.76 | 1.83 |
| Tl6–Bi2 | 3.665 | 1 | 0.092 | 1.80 | 1.87 |
| Tl2–Bi4 | 3.779 | 1 | 0.079 | 1.85 | 1.93 |
| Tl6–Bi6 | 3.851 | 1 | 0.072 | 1.89 | 1.96 |
| Tl2–Sb23 | 3.308 | 1 | 0.163 | 1.62 | 1.69 |
| Tl7–Sb24 | 3.374 | 1 | 0.148 | 1.65 | 1.72 |
| Tl3–Sb10 | 3.376 | 1 | 0.147 | 1.65 | 1.72 |
| Tl4–Sb10 | 3.413 | 1 | 0.137 | 1.64 | 1.77 |
| Tl5–Sb23 | 3.419 | 1 | 0.138 | 1.64 | 1.78 |
| Tl8–Sb24 | 3.436 | 1 | 0.132 | 1.65 | 1.79 |
| Tl4–Sb20 | 3.568 | 1 | 0.101 | 1.75 | 1.82 |
| Tl8–Sb7 | 3.573 | 1 | 0.101 | 1.75 | 1.82 |
| Tl6–Sb16 | 3.603 | 1 | 0.093 | 1.77 | 1.84 |
| Tl3–Sb15 | 3.619 | 1 | 0.093 | 1.77 | 1.85 |
| Tl7–Sb3 | 3.619 | 1 | 0.094 | 1.77 | 1.85 |
| Tl2–Sb19 | 3.634 | 1 | 0.094 | 1.74 | 1.89 |
| Tl3–Sb7 | 3.636 | 1 | 0.091 | 1.78 | 1.85 |
| Tl7–Sb20 | 3.641 | 1 | 0.090 | 1.78 | 1.86 |
| Tl1–Sb19 | 3.651 | 1 | 0.087 | 1.79 | 1.86 |
| Tl2–Sb4 | 3.653 | 1 | 0.086 | 1.79 | 1.86 |
| Tl4–Sb3 | 3.711 | 1 | 0.082 | 1.78 | 1.93 |
| Tl8–Sb15 | 3.723 | 1 | 0.081 | 1.79 | 1.94 |
| Tl1–Sb4 | 3.732 | 1 | 0.083 | 1.79 | 1.94 |
| Tl5–Sb16 | 3.747 | 1 | 0.081 | 1.80 | 1.95 |

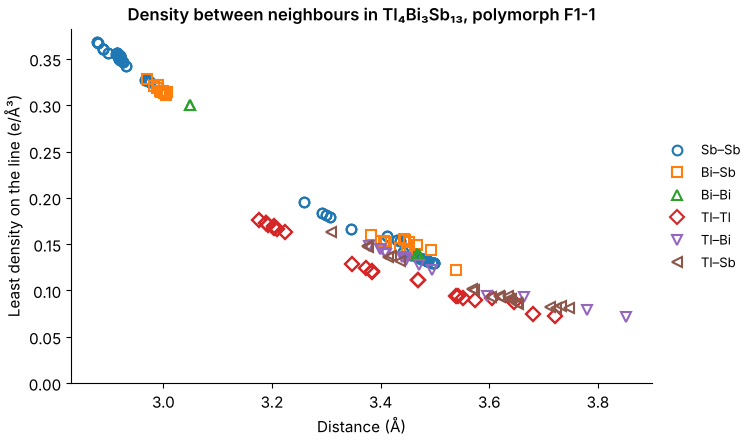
The least electron density on the straight line between each pair of neighbours, against their distance.

This is the density in e/Å³ along the densest contact of each pair of elements, against the share of the way from the first atom to the second.

| Share | Sb–Sb, 2.88 Å | Bi–Sb, 2.97 Å | Bi–Bi, 3.05 Å | Tl–Tl, 3.18 Å | Tl–Bi, 3.38 Å | Tl–Sb, 3.31 Å |
| --- | --- | --- | --- | --- | --- | --- |
| 0.15 | 19.9 | 20.1 | 18.6 | 15.6 | 13 | 13.9 |
| 0.20 | 7 | 7.71 | 6.91 | 5.92 | 4.61 | 5.03 |
| 0.25 | 2.35 | 2.85 | 2.52 | 2.23 | 1.67 | 1.85 |
| 0.30 | 1 | 1.22 | 1.1 | 0.947 | 0.703 | 0.773 |
| 0.35 | 0.593 | 0.66 | 0.605 | 0.471 | 0.352 | 0.384 |
| 0.40 | 0.446 | 0.442 | 0.408 | 0.276 | 0.211 | 0.231 |
| 0.45 | 0.384 | 0.353 | 0.325 | 0.196 | 0.157 | 0.173 |
| 0.50 | 0.368 | 0.329 | 0.3 | 0.176 | 0.149 | 0.164 |
| 0.55 | 0.386 | 0.346 | 0.321 | 0.201 | 0.176 | 0.19 |
| 0.60 | 0.45 | 0.408 | 0.402 | 0.285 | 0.243 | 0.25 |
| 0.65 | 0.596 | 0.544 | 0.597 | 0.483 | 0.386 | 0.362 |
| 0.70 | 1.01 | 0.894 | 1.09 | 0.957 | 0.703 | 0.588 |
| 0.75 | 2.35 | 2.02 | 2.52 | 2.24 | 1.57 | 1.21 |
| 0.80 | 7 | 6.06 | 6.92 | 5.91 | 4.42 | 3.59 |
| 0.85 | 19.9 | 18.2 | 18.6 | 15.6 | 13.7 | 12.8 |

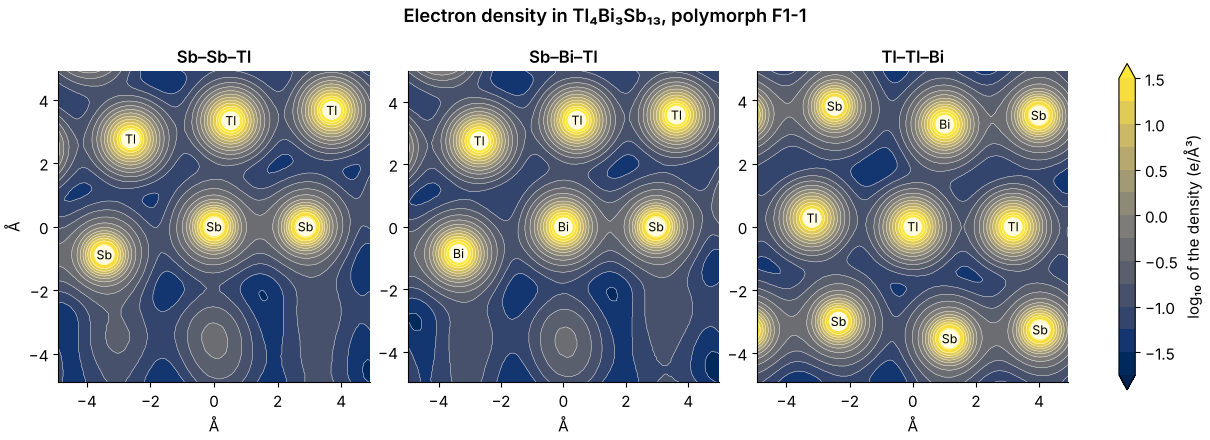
The density of all electrons in planes through Sb–Sb–Tl, Sb–Bi–Tl and Tl–Tl–Bi, with contours a quarter of a decade apart. Atoms within 0.35 Å of a plane are labelled.

The electron localisation function, ELF, is near 1 where electrons pair, 0.5 in a uniform gas, and near 0 between closed shells. It was found from the smooth valence orbitals on a grid of 54×56×96 points, so it is only qualitative near a nucleus, and means nothing inside the cores. These are its values along the same lines.

| Share | Sb–Sb | Bi–Sb | Bi–Bi | Tl–Tl | Tl–Bi | Tl–Sb |
| --- | --- | --- | --- | --- | --- | --- |
| 0.25 | 0.30 | 0.30 | 0.34 | 0.27 | 0.31 | 0.29 |
| 0.30 | 0.42 | 0.43 | 0.45 | 0.38 | 0.39 | 0.38 |
| 0.35 | 0.46 | 0.42 | 0.44 | 0.37 | 0.32 | 0.32 |
| 0.40 | 0.52 | 0.41 | 0.44 | 0.28 | 0.25 | 0.24 |
| 0.45 | 0.63 | 0.49 | 0.50 | 0.23 | 0.23 | 0.24 |
| 0.50 | 0.68 | 0.58 | 0.52 | 0.21 | 0.26 | 0.31 |
| 0.55 | 0.64 | 0.61 | 0.48 | 0.26 | 0.38 | 0.47 |
| 0.60 | 0.53 | 0.54 | 0.41 | 0.32 | 0.45 | 0.57 |
| 0.65 | 0.47 | 0.49 | 0.42 | 0.39 | 0.44 | 0.53 |
| 0.70 | 0.43 | 0.46 | 0.44 | 0.40 | 0.48 | 0.50 |
| 0.75 | 0.30 | 0.34 | 0.33 | 0.27 | 0.43 | 0.45 |

| Pair | Mean ELF where the density is least |
| --- | --- |
| Sb–Sb | 0.54 |
| Bi–Sb | 0.44 |
| Bi–Bi | 0.34 |
| Tl–Tl | 0.16 |
| Tl–Bi | 0.20 |
| Tl–Sb | 0.16 |

Its maxima above 0.6 that lie over 0.45 Å from every nucleus mark bonding pairs, lone pairs, or the closed outer shell of an anion or a cation. One this close to a heavy atom can lie inside its core. In a void with almost no density the function is unreliable. This is the highest beside each site.

| Nearest site | ELF | Fractional position | Distance (Å) | Next nearest | Its distance (Å) |
| --- | --- | --- | --- | --- | --- |
| Sb13 | 0.70 | 0.296 0.375 0.396 | 1.45 | Sb21 | 1.47 |
| Sb1 | 0.70 | 0.796 0.875 0.396 | 1.45 | Sb8 | 1.47 |
| Sb5 | 0.70 | 0.796 0.375 0.396 | 1.46 | Sb25 | 1.46 |
| Sb11 | 0.70 | 0.296 0.875 0.396 | 1.46 | Sb17 | 1.46 |
| Sb26 | 0.70 | 0.037 0.625 0.188 | 1.45 | Sb18 | 1.48 |
| Sb14 | 0.70 | 0.537 0.625 0.198 | 1.45 | Sb9 | 1.48 |
| Sb25 | 0.70 | 0.037 0.375 0.396 | 1.43 | Sb21 | 1.49 |
| Sb6 | 0.70 | 0.796 0.125 0.198 | 1.42 | Sb2 | 1.50 |
| Sb18 | 0.70 | 0.296 0.625 0.198 | 1.42 | Sb14 | 1.50 |
| Sb12 | 0.69 | 0.537 0.125 0.188 | 1.43 | Sb6 | 1.50 |
| Sb9 | 0.69 | 0.796 0.625 0.198 | 1.41 | Sb26 | 1.51 |
| Sb2 | 0.69 | 0.037 0.125 0.198 | 1.45 | Sb22 | 1.48 |
| Sb22 | 0.69 | 0.296 0.125 0.198 | 1.42 | Sb12 | 1.49 |
| Sb15 | 0.69 | 0.667 0.161 0.938 | 1.39 | Bi3 | 2.79 |
| Sb20 | 0.68 | 0.167 0.857 0.635 | 1.39 | Bi1 | 2.68 |
| Sb24 | 0.68 | 0.407 0.500 0.698 | 1.39 | Tl8 | 2.33 |
| Sb17 | 0.68 | 0.167 0.750 0.490 | 1.43 | Sb20 | 1.49 |
| Sb7 | 0.68 | 0.667 0.357 0.635 | 1.37 | Bi5 | 2.68 |
| Sb16 | 0.68 | 0.037 0.143 0.594 | 1.40 | Sb10 | 1.48 |
| Sb4 | 0.68 | 0.537 0.643 0.594 | 1.39 | Sb24 | 1.49 |
| Sb19 | 0.68 | 0.667 0.732 0.094 | 1.45 | Sb9 | 1.47 |
| Sb8 | 0.68 | 0.667 0.750 0.490 | 1.41 | Sb4 | 1.51 |
| Sb10 | 0.68 | 0.907 0.000 0.698 | 1.39 | Tl4 | 2.31 |
| Sb23 | 0.67 | 0.796 0.375 0.000 | 1.46 | Sb15 | 1.47 |
| Sb21 | 0.67 | 0.167 0.250 0.490 | 1.41 | Sb16 | 1.52 |
| Sb3 | 0.67 | 0.167 0.643 0.938 | 1.43 | Sb23 | 2.71 |

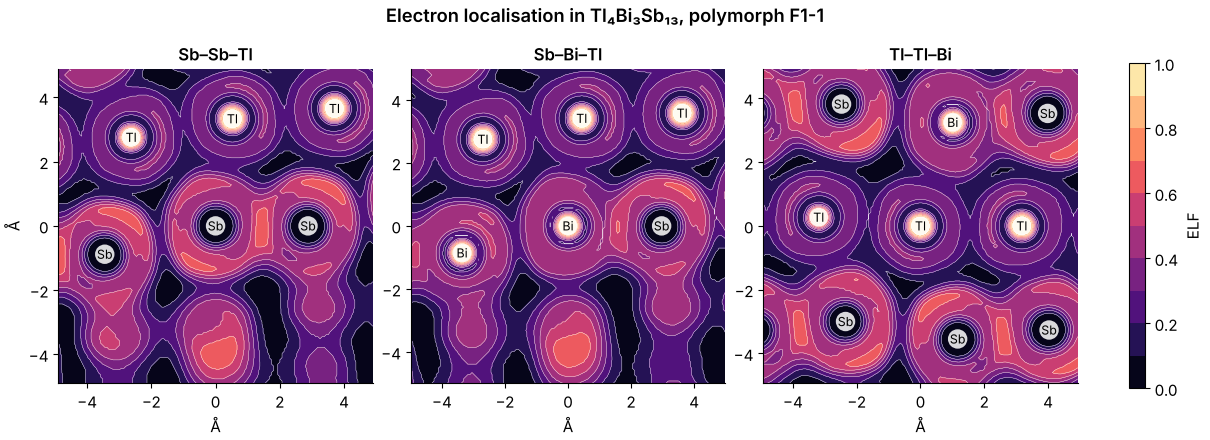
The electron localisation function of the valence electrons in planes through Sb–Sb–Tl, Sb–Bi–Tl and Tl–Tl–Bi. Atoms within 0.35 Å of a plane are labelled, and values inside their cores mean nothing. Any specks or ragged edges where the density is low are numerical noise.

VASP averages an electron's electrostatic energy in the smooth density over a small sphere round each nucleus. Between atoms of one element, a lower energy tends to bind the core electrons more tightly. It isn't a core level, which also feels exchange and correlation, and the true shape of the atom's own shells inside its sphere. So calculated core levels can split by more or less. These are VASP's values in eV, with the atoms in order of atomic number.

```
 average (electrostatic) potential at core
       1 -88.4241       2 -88.3951       3 -88.2456       4 -88.3096       5 -88.4346
       6 -88.4281       7 -88.3038       8 -88.4416       9 -88.4288      10 -88.1905
      11 -88.4131      12 -88.4046      13 -88.4214      14 -88.3952      15 -88.2658
      16 -88.3018      17 -88.4360      18 -88.4213      19 -88.3034      20 -88.3017
      21 -88.4432      22 -88.3870      23 -88.1799      24 -88.1788      25 -88.3980
      26 -88.4101      27 -55.2145      28 -55.1954      29 -55.2267      30 -55.2117
      31 -55.2244      32 -55.2179      33 -55.2119      34 -55.2252      35 -62.5830
      36 -62.5978      37 -62.5220      38 -62.5217      39 -62.5818      40 -62.5416
```

| Site | Energy at the core (eV) | Below the element's mean (eV) | Madelung potential of the Bader charges (V) |
| --- | --- | --- | --- |
| Tl1 | -55.215 | 0.00 | +0.53 |
| Tl2 | -55.195 | -0.02 | +0.37 |
| Tl3 | -55.227 | +0.01 | +0.30 |
| Tl4 | -55.212 | 0.00 | +0.26 |
| Tl5 | -55.224 | +0.01 | +0.42 |
| Tl6 | -55.218 | 0.00 | +0.74 |
| Tl7 | -55.212 | 0.00 | +0.34 |
| Tl8 | -55.225 | +0.01 | +0.34 |
| Bi1 | -62.583 | +0.03 | -0.38 |
| Bi2 | -62.598 | +0.04 | +0.13 |
| Bi3 | -62.522 | -0.04 | +0.17 |
| Bi4 | -62.522 | -0.04 | +0.06 |
| Bi5 | -62.582 | +0.02 | -0.38 |
| Bi6 | -62.542 | -0.02 | -0.01 |
| Sb1 | -88.424 | +0.07 | -0.75 |
| Sb2 | -88.395 | +0.04 | -0.45 |
| Sb3 | -88.246 | -0.11 | +0.96 |
| Sb4 | -88.310 | -0.05 | +0.56 |
| Sb5 | -88.435 | +0.08 | -0.69 |
| Sb6 | -88.428 | +0.07 | -0.67 |
| Sb7 | -88.304 | -0.05 | +0.60 |
| Sb8 | -88.442 | +0.09 | -0.66 |
| Sb9 | -88.429 | +0.07 | -0.65 |
| Sb10 | -88.191 | -0.17 | +0.67 |
| Sb11 | -88.413 | +0.06 | -0.50 |
| Sb12 | -88.405 | +0.05 | -0.47 |
| Sb13 | -88.421 | +0.07 | -0.75 |
| Sb14 | -88.395 | +0.04 | -0.45 |
| Sb15 | -88.266 | -0.09 | +0.89 |
| Sb16 | -88.302 | -0.05 | +0.60 |
| Sb17 | -88.436 | +0.08 | -0.68 |
| Sb18 | -88.421 | +0.07 | -0.65 |
| Sb19 | -88.303 | -0.05 | +0.73 |
| Sb20 | -88.302 | -0.05 | +0.58 |
| Sb21 | -88.443 | +0.09 | -0.73 |
| Sb22 | -88.387 | +0.03 | -0.31 |
| Sb23 | -88.180 | -0.18 | +0.80 |
| Sb24 | -88.179 | -0.18 | +0.70 |
| Sb25 | -88.398 | +0.04 | -0.45 |
| Sb26 | -88.410 | +0.05 | -0.76 |

The Madelung potentials are Ewald sums over point charges at the other nuclei. A higher one binds electrons more tightly, but it leaves out the atom's own charge and the shapes of its neighbours, so it need not follow small shifts. Their energy, E = ½ Σ qV, is -0.01 eV per atom with the Bader charges.

## Thermal expansion and heat capacity of polymorph F1-1

The phonons here are calculated in the learned interatomic potential that was used for the structure search.

A harmonic crystal doesn't expand. A real one does because its frequencies change with strain, so that straining it can lower the phonons' free energy at the cost of some elastic energy. Two routes are taken. The first expands to first order about the static structure, which gives every direction. The second finds the least of the free energy over several volumes, which also gives the bulk modulus against temperature, but it keeps the static shape of the cell at each volume. Neither includes the change of frequency that the phonons' own amplitudes bring.

### Polymorph F1-1

The structure (P1, 40 atoms) was taken from DFT and relaxed again in the learned potential, since phonons need a structure at rest in the forces that are used. Its volume went from 31.269 to 29.963 Å³ per atom, a change of −4.2%, and the furthest that an atom moved within the cell was 0.147 Å. The conventional cell is then a = 8.683, b = 9.089 and c = 15.196 Å, with α = 88.0°, β = 89.5° and γ = 89.7°.

The force constants come from moving each of the 40 atoms of the primitive cell by ±0.02 Å along three axes, in a supercell of 240 atoms whose shortest repeat is 19.5 Å. On a mesh of 10×8×6 wave vectors, which avoids Γ, the frequencies reach 4.75 THz and average 2.46 THz. The lowest is 0.10 THz, so none is imaginary.

The mesh's modes are spread as follows, per atom of the crystal. Each mode is divided among the elements by their shares of its kinetic energy.

| Frequency (THz) | All | Sb | Tl | Bi |
| --- | --- | --- | --- | --- |
| 0.00 to 0.16 | 0.0006 | 0.0003 | 0.0002 | 0.0001 |
| 0.16 to 0.32 | 0.0051 | 0.0017 | 0.0026 | 0.0007 |
| 0.32 to 0.48 | 0.0209 | 0.0050 | 0.0139 | 0.0021 |
| 0.48 to 0.63 | 0.0404 | 0.0085 | 0.0273 | 0.0046 |
| 0.63 to 0.79 | 0.0693 | 0.0162 | 0.0405 | 0.0125 |
| 0.79 to 0.95 | 0.1299 | 0.0251 | 0.0765 | 0.0283 |
| 0.95 to 1.11 | 0.1373 | 0.0386 | 0.0681 | 0.0306 |
| 1.11 to 1.27 | 0.1476 | 0.0548 | 0.0565 | 0.0363 |
| 1.27 to 1.43 | 0.1678 | 0.0745 | 0.0570 | 0.0363 |
| 1.43 to 1.58 | 0.1544 | 0.0858 | 0.0363 | 0.0323 |
| 1.58 to 1.74 | 0.1755 | 0.1084 | 0.0310 | 0.0362 |
| 1.74 to 1.90 | 0.1777 | 0.1140 | 0.0298 | 0.0339 |
| 1.90 to 2.06 | 0.1638 | 0.1017 | 0.0310 | 0.0311 |
| 2.06 to 2.22 | 0.1489 | 0.0918 | 0.0286 | 0.0284 |
| 2.22 to 2.38 | 0.1301 | 0.0886 | 0.0203 | 0.0212 |
| 2.38 to 2.54 | 0.0956 | 0.0674 | 0.0164 | 0.0118 |
| 2.54 to 2.69 | 0.0847 | 0.0623 | 0.0163 | 0.0061 |
| 2.69 to 2.85 | 0.0328 | 0.0049 | 0.0254 | 0.0025 |
| 2.85 to 3.01 | 0.0383 | 0.0039 | 0.0197 | 0.0147 |
| 3.01 to 3.17 | 0.0214 | 0.0108 | 0.0003 | 0.0103 |
| 3.17 to 3.33 | 0.0946 | 0.0792 | 0.0009 | 0.0145 |
| 3.33 to 3.49 | 0.1032 | 0.0848 | 0.0005 | 0.0180 |
| 3.49 to 3.65 | 0.0781 | 0.0636 | 0.0002 | 0.0143 |
| 3.65 to 3.80 | 0.1632 | 0.1504 | 0.0003 | 0.0126 |
| 3.80 to 3.96 | 0.1461 | 0.1388 | 0.0002 | 0.0072 |
| 3.96 to 4.12 | 0.1517 | 0.1502 | 0.0001 | 0.0013 |
| 4.12 to 4.28 | 0.1358 | 0.1344 | 0.0001 | 0.0013 |
| 4.28 to 4.44 | 0.1134 | 0.1129 | 0.0001 | 0.0004 |
| 4.44 to 4.60 | 0.0518 | 0.0515 | 0.0000 | 0.0002 |
| 4.60 to 4.75 | 0.0199 | 0.0199 | 0.0000 | 0.0000 |

#### Heat capacity and entropy

With x = hν/kT, a mode adds k·x²eˣ/(eˣ − 1)² to the heat capacity, k[x/(eˣ − 1) − ln(1 − e⁻ˣ)] to the entropy, and hν/2 + kT ln(1 − e⁻ˣ) to the free energy. These are averaged over the mesh, and given per atom. The mean square frequency is 7.46 THz², which corresponds to a Debye temperature of (h/k)·√(5⟨ν²⟩/3) = 169 K.

| T (K) | Free energy (meV) | Energy (meV) | Entropy (k) | Cv (k) | Cv (J/(g K)) |
| --- | --- | --- | --- | --- | --- |
| 0 | 15.25 | 15.25 | 0.0000 | 0.0000 | 0.0000 |
| 30 | 14.63 | 16.48 | 0.7172 | 1.2048 | 0.0662 |
| 40 | 13.83 | 17.70 | 1.1221 | 1.6125 | 0.0886 |
| 50 | 12.70 | 19.23 | 1.5171 | 1.9242 | 0.1057 |
| 75 | 8.45 | 23.95 | 2.3983 | 2.3958 | 0.1316 |
| 100 | 2.48 | 29.38 | 3.1227 | 2.6259 | 0.1442 |
| 125 | −4.92 | 35.19 | 3.7231 | 2.7489 | 0.1510 |
| 150 | −13.50 | 41.19 | 4.2312 | 2.8209 | 0.1549 |
| 200 | −33.58 | 53.53 | 5.0546 | 2.8965 | 0.1591 |
| 250 | −56.81 | 66.10 | 5.7052 | 2.9329 | 0.1611 |
| 300 | −82.58 | 78.78 | 6.2419 | 2.9531 | 0.1622 |
| 350 | −110.48 | 91.53 | 6.6981 | 2.9654 | 0.1629 |
| 400 | −140.22 | 104.33 | 7.0946 | 2.9734 | 0.1633 |
| 450 | −171.56 | 117.15 | 7.4452 | 2.9789 | 0.1636 |
| 500 | −204.32 | 130.00 | 7.7593 | 2.9829 | 0.1638 |
| 600 | −273.60 | 155.73 | 8.3036 | 2.9881 | 0.1641 |
| 700 | −347.19 | 181.49 | 8.7645 | 2.9913 | 0.1643 |
| 800 | −424.48 | 207.28 | 9.1641 | 2.9933 | 0.1644 |
| 900 | −505.00 | 233.08 | 9.5167 | 2.9947 | 0.1645 |
| 1000 | −588.39 | 258.89 | 9.8323 | 2.9957 | 0.1646 |

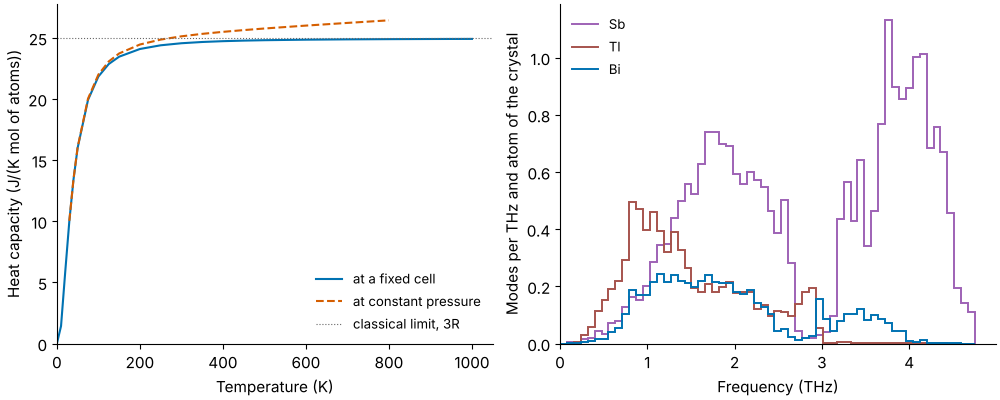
The lattice's heat capacity in F1-1 (left), and the density of the phonons from which it comes, divided among the elements by their shares of each mode's kinetic energy (right). The curve at constant pressure ends before the strain from warming passes 1.7% in the mean or 3% in one direction.

#### Stiffness

The cell was strained by ±0.6% in each of the six Voigt directions, with shears as engineering strains, and its atoms were relaxed each time. x, y and z are the Cartesian axes in which the conventional cell's unit vectors are a = (1.000, 0.001, 0.001), b = (0.003, 1.000, −0.008), c = (0.008, 0.043, 0.999). Stresses are in GPa, and positive in tension.

| Strain | xx | yy | zz | yz | xz | xy | Energy (meV/atom) | Largest shift (Å) |
| --- | --- | --- | --- | --- | --- | --- | --- | --- |
| +xx | 0.440 | 0.240 | 0.138 | −0.011 | −0.001 | −0.007 | 0.249 | 0.008 |
| −xx | −0.458 | −0.254 | −0.138 | 0.012 | 0.001 | 0.007 | 0.255 | 0.008 |
| +yy | 0.239 | 0.306 | 0.097 | −0.009 | 0.000 | −0.002 | 0.174 | 0.009 |
| −yy | −0.255 | −0.332 | −0.100 | 0.010 | 0.000 | 0.001 | 0.184 | 0.009 |
| +zz | 0.136 | 0.094 | 0.458 | −0.021 | −0.003 | −0.013 | 0.260 | 0.025 |
| −zz | −0.140 | −0.100 | −0.487 | 0.022 | 0.003 | 0.015 | 0.271 | 0.023 |
| +yz | −0.012 | −0.011 | −0.024 | 0.055 | −0.007 | −0.001 | 0.031 | 0.011 |
| −yz | 0.011 | 0.009 | 0.022 | −0.052 | 0.008 | 0.001 | 0.029 | 0.011 |
| +xz | −0.001 | −0.001 | −0.003 | −0.007 | 0.060 | −0.015 | 0.034 | 0.011 |
| −xz | 0.001 | 0.000 | 0.003 | 0.008 | −0.062 | 0.015 | 0.034 | 0.009 |
| +xy | −0.012 | −0.009 | −0.016 | −0.002 | −0.016 | 0.278 | 0.157 | 0.013 |
| −xy | 0.001 | −0.005 | 0.012 | 0.001 | 0.015 | −0.279 | 0.157 | 0.012 |

Each column of the stiffness is the difference between two such stresses over 0.012. So C₁₁ = (0.440 − (−0.458))/0.012 = 74.9 GPa. Making the matrix symmetric and giving it the relaxed structure's symmetry changes no entry by more than 0.2 GPa.

| C (GPa) | xx | yy | zz | yz | xz | xy |
| --- | --- | --- | --- | --- | --- | --- |
| xx | 74.9 | 41.2 | 23.0 | −2.0 | −0.1 | −1.1 |
| yy | 41.2 | 53.2 | 16.3 | −1.6 | 0.0 | −0.3 |
| zz | 23.0 | 16.3 | 78.8 | −3.7 | −0.5 | −2.3 |
| yz | −2.0 | −1.6 | −3.7 | 8.9 | −1.2 | −0.2 |
| xz | −0.1 | 0.0 | −0.5 | −1.2 | 10.2 | −2.5 |
| xy | −1.1 | −0.3 | −2.3 | −0.2 | −2.5 | 46.4 |

Its least eigenvalue is 7.9 GPa, so it resists every strain. Its inverse is the compliance S, and one over the sum of S's upper left nine entries is the static bulk modulus under even pressure, 38.2 GPa.

#### Grüneisen parameters

The force constants were calculated again in each of the twelve strained cells. A mode with eigenvector e and angular frequency ω then has γᵢ = −⟨e|∂D/∂εᵢ|e⟩/(2ω²) = −∂ln ω/∂εᵢ, where D is the dynamical matrix, and its volume parameter is the mean of γ along x, y and z. The optical modes at Γ are these. Modes within 0.005 THz share their mean.

| Mode | THz | Mostly | γ xx | γ yy | γ zz | γ volume |
| --- | --- | --- | --- | --- | --- | --- |
| 4 | 0.31 | Tl 72% | −4.94 | −0.72 | 8.02 | 0.79 |
| 5 | 0.43 | Tl 69% | −0.64 | −0.62 | 5.90 | 1.55 |
| 6 | 0.61 | Sb 45% | 1.34 | 3.20 | −0.43 | 1.37 |
| 7 | 0.70 | Tl 57% | 1.27 | 1.25 | −1.32 | 0.40 |
| 8 | 0.73 | Tl 34% | 0.06 | 1.06 | 0.01 | 0.37 |
| 9 | 0.78 | Tl 63% | −1.95 | 0.69 | 1.67 | 0.14 |
| 10 | 0.84 | Tl 61% | −0.76 | −0.03 | 5.58 | 1.60 |
| 11 | 0.86 | Tl 60% | −0.95 | 0.16 | 4.18 | 1.13 |
| 12 | 0.91 | Tl 59% | 0.27 | 1.81 | 2.11 | 1.40 |
| 13 | 0.96 | Tl 54% | 0.11 | 1.62 | −0.27 | 0.49 |
| 14 | 0.97 | Tl 47% | 0.88 | 1.03 | −0.58 | 0.44 |
| 15 | 1.00 | Tl 67% | 0.56 | 0.67 | 2.30 | 1.18 |
| 16 | 1.03 | Tl 61% | 0.49 | 0.95 | 1.79 | 1.08 |
| 17 | 1.04 | Sb 58% | −0.35 | −0.65 | 0.80 | −0.07 |
| 18 | 1.05 | Sb 42% | −1.24 | −0.59 | 1.33 | −0.17 |
| 19 | 1.10 | Tl 74% | 2.17 | 1.09 | 2.96 | 2.07 |
| 20 | 1.11 | Bi 44% | −0.45 | −0.46 | 1.03 | 0.04 |
| 21 | 1.16 | Tl 56% | 0.11 | 0.03 | 2.77 | 0.97 |
| 22 | 1.21 | Tl 88% | 1.64 | 3.18 | 2.33 | 2.39 |
| 23 | 1.22 | Sb 57% | 0.23 | 0.26 | 0.85 | 0.45 |
| 24 | 1.27 | Sb 63% | −0.08 | 0.08 | 0.31 | 0.10 |
| 25 | 1.29 | Tl 55% | 2.12 | 1.27 | 3.51 | 2.30 |
| 26 | 1.32 | Sb 72% | 0.44 | 0.66 | 0.43 | 0.51 |
| 27 | 1.35 | Tl 35% | 1.01 | 1.18 | 1.96 | 1.38 |
| 28 | 1.36 | Sb 66% | 0.65 | 0.68 | 1.39 | 0.91 |
| 29 | 1.37 | Sb 61% | 0.50 | 0.37 | 0.74 | 0.54 |
| 30 | 1.40 | Tl 48% | 1.97 | 1.61 | 2.18 | 1.92 |
| 31 | 1.44 | Tl 68% | 1.37 | 0.55 | 3.45 | 1.79 |
| 32 | 1.48 | Tl 38% | 0.93 | 0.69 | 1.71 | 1.11 |
| 33 | 1.51 | Bi 53% | 1.28 | 1.09 | 1.97 | 1.45 |
| 34 | 1.53 | Sb 54% | 0.59 | 0.72 | 3.48 | 1.60 |
| 35 | 1.58 | Tl 43% | 1.31 | 1.27 | 3.42 | 2.00 |
| 36 | 1.64 | Sb 78% | −0.15 | 0.40 | 0.84 | 0.36 |
| 37 | 1.65 | Sb 50% | 0.46 | 0.70 | 2.04 | 1.07 |
| 38 | 1.66 | Sb 59% | 0.87 | 1.62 | 2.45 | 1.65 |
| 39 | 1.67 | Sb 69% | 1.00 | 2.14 | 2.72 | 1.95 |
| 40 | 1.73 | Sb 73% | 0.10 | −0.01 | 0.65 | 0.25 |
| 41 | 1.76 | Sb 76% | 1.86 | 3.08 | 1.26 | 2.07 |
| 42 | 1.77 | Sb 72% | 1.76 | 2.63 | 1.61 | 2.00 |
| 43 | 1.79 | Sb 76% | 2.85 | 4.34 | 0.98 | 2.72 |
| 44 | 1.81 | Sb 90% | 3.66 | 5.53 | 0.38 | 3.19 |
| 45 | 1.84 | Sb 68% | 1.48 | 2.45 | 0.45 | 1.46 |
| 46 | 1.86 | Sb 80% | 0.69 | 0.96 | 0.01 | 0.55 |
| 47 | 1.87 | Sb 81% | 0.49 | 0.74 | −0.34 | 0.30 |
| 48 | 1.89 | Sb 56% | 1.33 | 1.67 | 1.35 | 1.45 |
| 49 | 1.91 | Sb 50% | 1.30 | 1.81 | 1.37 | 1.49 |
| 50 | 1.94 | Sb 61% | 2.07 | 2.36 | 1.57 | 2.00 |
| 51 | 1.96 | Sb 92% | 4.42 | 6.51 | −0.61 | 3.44 |
| 52 | 2.01 | Tl 64% | 2.39 | 2.79 | 1.52 | 2.24 |
| 53 | 2.07 | Tl 69% | 2.38 | 3.19 | 1.06 | 2.21 |
| 54 | 2.10 | Sb 63% | 1.27 | 1.59 | 1.98 | 1.61 |
| 55 | 2.12 | Tl 46% | 2.76 | 3.36 | 1.57 | 2.56 |
| 56 | 2.14 | Bi 51% | 3.05 | 3.21 | 0.94 | 2.40 |
| 57 | 2.16 | Sb 68% | 1.60 | 1.47 | 2.04 | 1.70 |
| 58 | 2.17 | Tl 59% | 3.28 | 3.30 | 0.71 | 2.43 |
| 59 | 2.21 | Bi 40% | 2.78 | 2.74 | 1.34 | 2.29 |
| 60 | 2.24 | Sb 85% | 3.50 | 6.27 | 0.76 | 3.51 |
| 61 | 2.27 | Sb 65% | 2.74 | 4.98 | 0.81 | 2.84 |
| 62 | 2.32 | Sb 52% | 2.56 | 2.53 | 1.82 | 2.30 |
| 63 | 2.33 | Sb 71% | 2.56 | 2.53 | 1.82 | 2.30 |
| 64 | 2.38 | Sb 67% | 2.17 | 2.69 | 2.43 | 2.43 |
| 65 | 2.38 | Sb 67% | 2.17 | 2.69 | 2.43 | 2.43 |
| 66 | 2.40 | Sb 81% | 2.31 | 3.13 | 2.26 | 2.57 |
| 67 | 2.42 | Sb 63% | 2.53 | 3.69 | 1.41 | 2.54 |
| 68 | 2.42 | Sb 74% | 2.53 | 3.69 | 1.41 | 2.54 |
| 69 | 2.47 | Sb 80% | 3.53 | 4.06 | 0.01 | 2.53 |
| 70 | 2.50 | Sb 85% | −0.59 | 0.24 | 5.93 | 1.86 |
| 71 | 2.55 | Sb 90% | 2.20 | 2.57 | 1.77 | 2.18 |
| 72 | 2.56 | Sb 91% | 2.96 | 3.46 | 0.27 | 2.23 |
| 73 | 2.62 | Sb 83% | 0.52 | 0.67 | 4.68 | 1.96 |
| 74 | 2.68 | Sb 68% | 0.88 | −0.10 | 2.57 | 1.12 |
| 75 | 2.69 | Sb 64% | 1.23 | 0.23 | 2.17 | 1.21 |
| 76 | 2.82 | Tl 86% | 2.54 | 2.49 | 0.34 | 1.79 |
| 77 | 2.89 | Sb 50% | 3.39 | 1.22 | −0.41 | 1.40 |
| 78 | 2.91 | Tl 69% | 2.92 | 2.37 | −0.11 | 1.72 |
| 79 | 3.06 | Sb 49% | 1.48 | 0.92 | 0.14 | 0.85 |
| 80 | 3.20 | Sb 81% | 1.57 | 1.42 | −0.18 | 0.94 |
| 81 | 3.25 | Sb 79% | 1.42 | 0.95 | −0.27 | 0.70 |
| 82 | 3.27 | Sb 81% | 2.27 | 1.82 | −0.18 | 1.30 |
| 83 | 3.34 | Sb 91% | 1.79 | 1.83 | −0.17 | 1.15 |
| 84 | 3.37 | Sb 80% | 1.92 | 1.26 | −0.58 | 0.87 |
| 85 | 3.40 | Sb 88% | 1.95 | 1.79 | −0.07 | 1.22 |
| 86 | 3.45 | Sb 95% | 2.46 | −0.91 | −0.39 | 0.39 |
| 87 | 3.46 | Sb 89% | 1.80 | 1.17 | 0.57 | 1.18 |
| 88 | 3.49 | Sb 90% | 1.91 | 0.91 | −0.20 | 0.87 |
| 89 | 3.59 | Sb 80% | 1.81 | 0.78 | −0.03 | 0.86 |
| 90 | 3.60 | Sb 94% | 2.57 | −0.38 | −0.14 | 0.68 |
| 91 | 3.62 | Sb 97% | 1.90 | 0.92 | −0.33 | 0.83 |
| 92 | 3.63 | Sb 80% | 1.98 | 1.18 | −0.07 | 1.03 |
| 93 | 3.65 | Sb 95% | 2.47 | 0.64 | −0.45 | 0.89 |
| 94 | 3.67 | Sb 82% | 1.85 | 0.69 | −0.33 | 0.74 |
| 95 | 3.69 | Sb 100% | 2.96 | 0.71 | −0.64 | 1.01 |
| 96 | 3.72 | Sb 99% | 2.60 | 0.67 | −1.10 | 0.72 |
| 97 | 3.73 | Sb 93% | 1.55 | 1.06 | −0.14 | 0.83 |
| 98 | 3.76 | Sb 99% | 2.06 | −0.02 | −0.60 | 0.48 |
| 99 | 3.79 | Sb 96% | 1.49 | 1.45 | −0.38 | 0.85 |
| 100 | 3.83 | Sb 99% | 1.58 | 1.29 | −0.72 | 0.71 |
| 101 | 3.85 | Sb 99% | 1.50 | 1.34 | −0.30 | 0.85 |
| 102 | 3.92 | Sb 85% | 1.25 | 0.63 | 0.11 | 0.66 |
| 103 | 3.93 | Sb 98% | 0.71 | −0.62 | −0.97 | −0.29 |
| 104 | 3.97 | Sb 90% | 1.68 | 1.00 | 0.08 | 0.92 |
| 105 | 4.02 | Sb 100% | 0.98 | 1.06 | −0.20 | 0.61 |
| 106 | 4.07 | Sb 100% | 1.16 | 1.06 | −0.16 | 0.69 |
| 107 | 4.14 | Sb 97% | 0.84 | 0.41 | −0.18 | 0.36 |
| 108 | 4.16 | Sb 99% | 0.82 | −0.73 | −0.90 | −0.27 |
| 109 | 4.17 | Sb 96% | 0.86 | 0.15 | −0.36 | 0.22 |
| 110 | 4.21 | Sb 100% | 1.17 | −0.43 | −0.53 | 0.07 |
| 111 | 4.23 | Sb 100% | 1.63 | 0.33 | −0.04 | 0.64 |
| 112 | 4.26 | Sb 100% | 1.54 | 0.29 | −0.09 | 0.58 |
| 113 | 4.28 | Sb 100% | 1.23 | 0.20 | −0.18 | 0.42 |
| 114 | 4.33 | Sb 100% | 1.02 | 0.01 | −0.22 | 0.27 |
| 115 | 4.34 | Sb 99% | 1.59 | 0.45 | −0.27 | 0.59 |
| 116 | 4.38 | Sb 100% | 1.07 | 0.19 | −0.42 | 0.28 |
| 117 | 4.42 | Sb 100% | 1.40 | 0.52 | −0.28 | 0.55 |
| 118 | 4.50 | Sb 98% | 1.04 | −0.09 | −0.20 | 0.25 |
| 119 | 4.64 | Sb 100% | 1.45 | −0.01 | −0.14 | 0.43 |
| 120 | 4.74 | Sb 100% | 1.47 | 0.13 | −0.33 | 0.42 |

Over the whole mesh, with the branches numbered by frequency at each wave vector:

| Branch | Range (THz) | Mean γ | Its standard deviation | Heat capacity at 300 K (k) | Mostly |
| --- | --- | --- | --- | --- | --- |
| 1 | 0.10 to 0.62 | 1.22 | 0.57 | 1.000 | Tl 80% |
| 2 | 0.15 to 0.73 | 1.37 | 0.90 | 0.999 | Tl 63% |
| 3 | 0.26 to 0.77 | 1.43 | 0.76 | 0.999 | Tl 62% |
| 4 | 0.33 to 0.85 | 1.60 | 0.68 | 0.999 | Tl 65% |
| 5 | 0.44 to 0.86 | 1.63 | 0.62 | 0.999 | Tl 52% |
| 6 | 0.61 to 0.88 | 1.63 | 0.54 | 0.999 | Tl 53% |
| 7 | 0.70 to 0.91 | 1.60 | 0.53 | 0.999 | Tl 57% |
| 8 | 0.74 to 0.96 | 1.75 | 0.55 | 0.998 | Tl 58% |
| 9 | 0.79 to 0.98 | 1.70 | 0.47 | 0.998 | Tl 62% |
| 10 | 0.83 to 1.01 | 1.72 | 0.45 | 0.998 | Tl 56% |
| 11 | 0.85 to 1.04 | 1.64 | 0.43 | 0.998 | Tl 56% |
| 12 | 0.89 to 1.08 | 1.64 | 0.47 | 0.998 | Tl 56% |
| 13 | 0.94 to 1.09 | 1.64 | 0.52 | 0.998 | Tl 53% |
| 14 | 0.97 to 1.12 | 1.54 | 0.61 | 0.998 | Tl 49% |
| 15 | 1.00 to 1.15 | 1.60 | 0.49 | 0.998 | Tl 49% |
| 16 | 1.03 to 1.17 | 1.58 | 0.53 | 0.997 | Tl 44% |
| 17 | 1.04 to 1.19 | 1.54 | 0.53 | 0.997 | Tl 42% |
| 18 | 1.06 to 1.23 | 1.51 | 0.51 | 0.997 | Tl 38% |
| 19 | 1.07 to 1.25 | 1.51 | 0.44 | 0.997 | Sb 38% |
| 20 | 1.10 to 1.28 | 1.53 | 0.43 | 0.997 | Sb 38% |
| 21 | 1.14 to 1.30 | 1.61 | 0.38 | 0.997 | Sb 39% |
| 22 | 1.16 to 1.31 | 1.59 | 0.37 | 0.997 | Sb 39% |
| 23 | 1.19 to 1.33 | 1.53 | 0.51 | 0.997 | Sb 41% |
| 24 | 1.22 to 1.35 | 1.51 | 0.54 | 0.996 | Sb 42% |
| 25 | 1.26 to 1.38 | 1.58 | 0.46 | 0.996 | Sb 41% |
| 26 | 1.28 to 1.41 | 1.57 | 0.45 | 0.996 | Sb 44% |
| 27 | 1.30 to 1.45 | 1.56 | 0.47 | 0.996 | Sb 46% |
| 28 | 1.33 to 1.50 | 1.56 | 0.44 | 0.996 | Sb 48% |
| 29 | 1.34 to 1.52 | 1.49 | 0.53 | 0.996 | Sb 53% |
| 30 | 1.38 to 1.53 | 1.51 | 0.50 | 0.996 | Sb 55% |
| 31 | 1.40 to 1.57 | 1.56 | 0.49 | 0.995 | Sb 55% |
| 32 | 1.42 to 1.59 | 1.57 | 0.43 | 0.995 | Sb 54% |
| 33 | 1.43 to 1.62 | 1.50 | 0.53 | 0.995 | Sb 58% |
| 34 | 1.45 to 1.64 | 1.58 | 0.50 | 0.995 | Sb 56% |
| 35 | 1.47 to 1.65 | 1.69 | 0.52 | 0.995 | Sb 55% |
| 36 | 1.51 to 1.67 | 1.67 | 0.50 | 0.995 | Sb 55% |
| 37 | 1.54 to 1.70 | 1.65 | 0.62 | 0.994 | Sb 61% |
| 38 | 1.58 to 1.74 | 1.67 | 0.60 | 0.994 | Sb 62% |
| 39 | 1.61 to 1.78 | 1.75 | 0.58 | 0.994 | Sb 65% |
| 40 | 1.62 to 1.80 | 1.85 | 0.60 | 0.994 | Sb 63% |
| 41 | 1.64 to 1.82 | 1.95 | 0.53 | 0.994 | Sb 63% |
| 42 | 1.66 to 1.84 | 2.01 | 0.65 | 0.994 | Sb 65% |
| 43 | 1.68 to 1.85 | 1.84 | 0.49 | 0.993 | Sb 64% |
| 44 | 1.70 to 1.87 | 1.90 | 0.46 | 0.993 | Sb 62% |
| 45 | 1.71 to 1.90 | 1.87 | 0.47 | 0.993 | Sb 62% |
| 46 | 1.74 to 1.91 | 1.84 | 0.46 | 0.993 | Sb 61% |
| 47 | 1.76 to 1.94 | 1.71 | 0.54 | 0.993 | Sb 63% |
| 48 | 1.78 to 1.96 | 1.87 | 0.55 | 0.993 | Sb 62% |
| 49 | 1.80 to 2.00 | 1.81 | 0.54 | 0.992 | Sb 63% |
| 50 | 1.81 to 2.01 | 1.84 | 0.52 | 0.992 | Sb 63% |
| 51 | 1.83 to 2.04 | 1.79 | 0.54 | 0.992 | Sb 65% |
| 52 | 1.85 to 2.07 | 1.88 | 0.41 | 0.992 | Sb 62% |
| 53 | 1.86 to 2.09 | 2.00 | 0.45 | 0.992 | Sb 60% |
| 54 | 1.91 to 2.12 | 2.09 | 0.47 | 0.991 | Sb 60% |
| 55 | 1.92 to 2.15 | 2.12 | 0.42 | 0.991 | Sb 62% |
| 56 | 1.94 to 2.16 | 2.21 | 0.36 | 0.991 | Sb 61% |
| 57 | 1.95 to 2.19 | 2.22 | 0.40 | 0.991 | Sb 62% |
| 58 | 1.99 to 2.21 | 2.24 | 0.41 | 0.991 | Sb 66% |
| 59 | 2.01 to 2.23 | 2.28 | 0.39 | 0.990 | Sb 63% |
| 60 | 2.03 to 2.27 | 2.23 | 0.37 | 0.990 | Sb 62% |
| 61 | 2.05 to 2.29 | 2.21 | 0.30 | 0.990 | Sb 61% |
| 62 | 2.07 to 2.31 | 2.23 | 0.28 | 0.990 | Sb 67% |
| 63 | 2.10 to 2.33 | 2.20 | 0.27 | 0.989 | Sb 67% |
| 64 | 2.16 to 2.36 | 2.31 | 0.22 | 0.989 | Sb 69% |
| 65 | 2.19 to 2.38 | 2.26 | 0.29 | 0.989 | Sb 73% |
| 66 | 2.22 to 2.40 | 2.16 | 0.25 | 0.989 | Sb 72% |
| 67 | 2.28 to 2.43 | 2.06 | 0.26 | 0.988 | Sb 68% |
| 68 | 2.32 to 2.49 | 2.01 | 0.25 | 0.988 | Sb 66% |
| 69 | 2.38 to 2.53 | 1.98 | 0.22 | 0.987 | Sb 70% |
| 70 | 2.42 to 2.57 | 1.92 | 0.14 | 0.987 | Sb 70% |
| 71 | 2.46 to 2.60 | 1.87 | 0.14 | 0.987 | Sb 73% |
| 72 | 2.53 to 2.63 | 1.82 | 0.15 | 0.986 | Sb 77% |
| 73 | 2.57 to 2.65 | 1.75 | 0.13 | 0.986 | Sb 74% |
| 74 | 2.61 to 2.70 | 1.62 | 0.13 | 0.985 | Sb 75% |
| 75 | 2.68 to 2.90 | 1.83 | 0.21 | 0.984 | Tl 81% |
| 76 | 2.72 to 2.97 | 1.74 | 0.16 | 0.983 | Tl 79% |
| 77 | 2.86 to 3.04 | 1.42 | 0.17 | 0.981 | Bi 69% |
| 78 | 2.92 to 3.24 | 1.23 | 0.11 | 0.979 | Sb 79% |
| 79 | 3.07 to 3.29 | 1.17 | 0.16 | 0.978 | Sb 77% |
| 80 | 3.19 to 3.31 | 1.19 | 0.14 | 0.978 | Sb 84% |
| 81 | 3.25 to 3.37 | 1.09 | 0.18 | 0.977 | Sb 82% |
| 82 | 3.26 to 3.40 | 1.03 | 0.17 | 0.977 | Sb 81% |
| 83 | 3.31 to 3.44 | 1.21 | 0.12 | 0.976 | Sb 82% |
| 84 | 3.33 to 3.48 | 1.12 | 0.12 | 0.975 | Sb 82% |
| 85 | 3.39 to 3.53 | 1.09 | 0.10 | 0.975 | Sb 82% |
| 86 | 3.44 to 3.56 | 1.12 | 0.10 | 0.974 | Sb 82% |
| 87 | 3.47 to 3.59 | 1.09 | 0.09 | 0.974 | Sb 82% |
| 88 | 3.49 to 3.67 | 0.98 | 0.22 | 0.973 | Sb 82% |
| 89 | 3.59 to 3.71 | 0.98 | 0.12 | 0.972 | Sb 84% |
| 90 | 3.60 to 3.72 | 0.95 | 0.13 | 0.972 | Sb 87% |
| 91 | 3.61 to 3.75 | 0.87 | 0.11 | 0.971 | Sb 92% |
| 92 | 3.61 to 3.77 | 0.88 | 0.08 | 0.971 | Sb 92% |
| 93 | 3.65 to 3.78 | 0.84 | 0.10 | 0.971 | Sb 94% |
| 94 | 3.66 to 3.83 | 0.82 | 0.08 | 0.970 | Sb 93% |
| 95 | 3.70 to 3.87 | 0.80 | 0.11 | 0.970 | Sb 95% |
| 96 | 3.73 to 3.93 | 0.78 | 0.11 | 0.969 | Sb 95% |
| 97 | 3.74 to 3.96 | 0.71 | 0.12 | 0.969 | Sb 95% |
| 98 | 3.76 to 3.98 | 0.64 | 0.16 | 0.969 | Sb 96% |
| 99 | 3.79 to 4.00 | 0.60 | 0.17 | 0.968 | Sb 97% |
| 100 | 3.82 to 4.01 | 0.59 | 0.20 | 0.968 | Sb 97% |
| 101 | 3.84 to 4.03 | 0.58 | 0.19 | 0.968 | Sb 97% |
| 102 | 3.89 to 4.06 | 0.62 | 0.15 | 0.967 | Sb 96% |
| 103 | 3.90 to 4.07 | 0.54 | 0.25 | 0.967 | Sb 98% |
| 104 | 3.92 to 4.09 | 0.50 | 0.24 | 0.966 | Sb 99% |
| 105 | 3.96 to 4.10 | 0.48 | 0.22 | 0.966 | Sb 99% |
| 106 | 3.99 to 4.13 | 0.53 | 0.13 | 0.965 | Sb 99% |
| 107 | 4.05 to 4.16 | 0.51 | 0.10 | 0.965 | Sb 99% |
| 108 | 4.08 to 4.18 | 0.48 | 0.17 | 0.964 | Sb 98% |
| 109 | 4.09 to 4.21 | 0.42 | 0.19 | 0.964 | Sb 99% |
| 110 | 4.14 to 4.24 | 0.40 | 0.16 | 0.964 | Sb 99% |
| 111 | 4.15 to 4.28 | 0.44 | 0.15 | 0.963 | Sb 99% |
| 112 | 4.17 to 4.30 | 0.45 | 0.14 | 0.963 | Sb 100% |
| 113 | 4.18 to 4.34 | 0.44 | 0.15 | 0.962 | Sb 100% |
| 114 | 4.22 to 4.35 | 0.43 | 0.15 | 0.961 | Sb 100% |
| 115 | 4.23 to 4.39 | 0.42 | 0.13 | 0.961 | Sb 100% |
| 116 | 4.31 to 4.43 | 0.48 | 0.12 | 0.960 | Sb 99% |
| 117 | 4.33 to 4.50 | 0.45 | 0.12 | 0.959 | Sb 100% |
| 118 | 4.38 to 4.58 | 0.43 | 0.10 | 0.959 | Sb 99% |
| 119 | 4.42 to 4.65 | 0.50 | 0.07 | 0.957 | Sb 100% |
| 120 | 4.44 to 4.75 | 0.51 | 0.07 | 0.956 | Sb 100% |

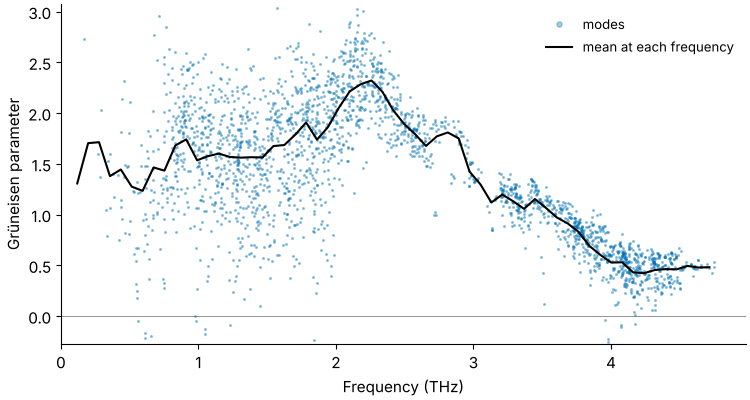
The volume Grüneisen parameters of 2,500 modes of F1-1 picked at random from the mesh, of which 17 lie outside the plot. A positive one softens as the crystal swells. Modes with a negative one hold 0.4% of the heat capacity at 300 K.

#### Expansion to first order

Warming at a fixed cell builds up a thermal pressure, positive in compression, whose slope with temperature is Σ c·γᵢ/V over the modes, where c is a mode's heat capacity. Letting the cell yield turns that into α = S·Σ c·γ/V. At 300 K, Cv = 2.9531 k per atom and V = 29.963 Å³ per atom, so Cv/V = 1.3607 MPa/K.

| Direction | γ, weighted by heat capacity | Thermal pressure's slope (MPa/K) | α (10⁻⁶/K) |
| --- | --- | --- | --- |
| xx | 1.607 | 2.186 | 8.84 |
| yy | 1.636 | 2.226 | 32.48 |
| zz | 0.972 | 1.322 | 6.74 |
| yz | −0.173 | −0.236 | −15.40 |
| xz | 0.037 | 0.051 | 3.38 |
| xy | −0.074 | −0.101 | −1.31 |

The first three add up to a volume coefficient of 48.1×10⁻⁶/K, and the shears are engineering strains. The tensor's principal values are 4.2, 9.3, 34.7×10⁻⁶/K. Zero-point motion alone swells the static cell by 0.23% in volume. The heat capacity at constant pressure adds T·V·α·C·α, which is 0.0680 k per atom at 300 K.

| T (K) | γ = αBV/Cv | α along a (10⁻⁶/K) | along b | along c | α volume | Volume over the static one (%) | Cp (J/(K mol of atoms)) |
| --- | --- | --- | --- | --- | --- | --- | --- |
| 30 | 1.691 | −2.23 | 19.60 | 7.16 | 24.60 | 0.255 | 10.032 |
| 40 | 1.623 | −0.76 | 24.38 | 7.89 | 31.60 | 0.283 | 13.438 |
| 50 | 1.558 | 0.94 | 27.16 | 7.95 | 36.20 | 0.317 | 16.049 |
| 75 | 1.457 | 4.21 | 30.24 | 7.42 | 42.15 | 0.416 | 20.024 |
| 100 | 1.410 | 6.04 | 31.36 | 6.97 | 44.72 | 0.525 | 21.991 |
| 125 | 1.386 | 7.07 | 31.87 | 6.68 | 46.01 | 0.639 | 23.068 |
| 150 | 1.373 | 7.69 | 32.14 | 6.50 | 46.75 | 0.755 | 23.719 |
| 200 | 1.358 | 8.35 | 32.41 | 6.30 | 47.51 | 0.991 | 24.449 |
| 250 | 1.352 | 8.67 | 32.54 | 6.21 | 47.87 | 1.229 | 24.852 |
| 300 | 1.348 | 8.85 | 32.60 | 6.15 | 48.06 | 1.469 | 25.119 |
| 350 | 1.346 | 8.96 | 32.64 | 6.12 | 48.18 | 1.710 | 25.319 |
| 400 | 1.344 | 9.03 | 32.67 | 6.09 | 48.26 | 1.951 | 25.484 |
| 450 | 1.343 | 9.08 | 32.69 | 6.08 | 48.31 | 2.192 | 25.628 |
| 500 | 1.343 | 9.11 | 32.70 | 6.07 | 48.35 | 2.434 | 25.758 |
| 600 | 1.342 | 9.16 | 32.72 | 6.05 | 48.40 | 2.918 | 25.996 |
| 700 | 1.341 | 9.19 | 32.73 | 6.04 | 48.43 | 3.402 | 26.216 |
| 800 | 1.341 | 9.21 | 32.73 | 6.04 | 48.45 | 3.887 | 26.426 |

Under 30 K the mesh is too coarse for the few modes that count. By 900 K the strain from warming has passed 1.7% in the mean or 3% in one direction, and a theory of first order gives no value.

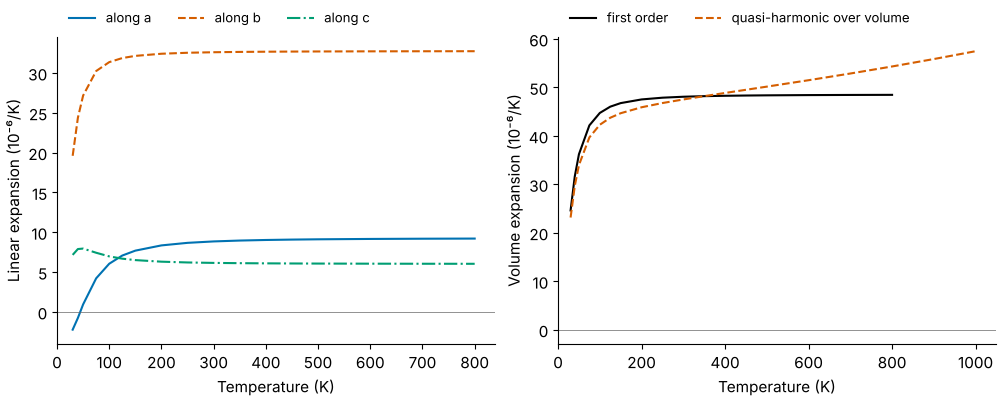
The coefficients of thermal expansion of F1-1, along the conventional cell's axes to first order (left) and of its volume (right). The first-order curves end before the strain from warming passes 1.7% in the mean or 3% in one direction. The quasi-harmonic curve ends where its least free energy leaves the volumes in the fit, or at 1,000 K.

#### The quasi-harmonic approximation over volume

At each of these volumes the cell's shape and the atoms were relaxed in the static potential, and the phonons were calculated again. Energies are in meV per atom, the static one being measured from the static minimum.

| Change (%) | Volume (Å³/atom) | Static energy | Static pressure (GPa) | Lowest mode (THz) | Mean (THz) | Phonons' free energy at 0 K | 300 K | 600 K | 900 K | In the fit |
| --- | --- | --- | --- | --- | --- | --- | --- | --- | --- | --- |
| −3.5 | 28.915 | 4.79 | 1.528 | 0.10 | 2.546 | 15.80 | −79.20 | −266.88 | −494.94 | yes |
| −2.0 | 29.364 | 1.51 | 0.825 | 0.10 | 2.507 | 15.55 | −80.69 | −269.85 | −499.37 | yes |
| −1.0 | 29.664 | 0.37 | 0.397 | 0.10 | 2.483 | 15.40 | −81.59 | −271.62 | −502.04 | yes |
| 0.0 | 29.963 | 0.00 | 0.000 | 0.10 | 2.458 | 15.25 | −82.58 | −273.60 | −505.00 | yes |
| 1.0 | 30.263 | 0.35 | −0.366 | 0.10 | 2.431 | 15.08 | −83.74 | −275.89 | −508.43 | yes |
| 2.0 | 30.563 | 1.35 | −0.704 | 0.10 | 2.409 | 14.94 | −84.62 | −277.65 | −511.06 | yes |
| 3.5 | 31.012 | 3.99 | −1.167 | 0.10 | 2.382 | 14.77 | −85.88 | −280.15 | −514.81 | yes |
| 5.0 | 31.461 | 7.86 | −1.585 | 0.10 | 2.353 | 14.60 | −87.24 | −282.86 | −518.87 | yes |
| 7.0 | 32.061 | 14.70 | −2.061 | 0.09 | 2.311 | 14.34 | −89.25 | −286.85 | −524.85 | yes |
| 9.5 | 32.810 | 25.49 | −2.534 | 0.09 | 2.271 | 14.09 | −91.49 | −291.31 | −531.52 | no |

Modes that are imaginary or under 0.1 THz are left out of the sums, and take their entropy with them. So the fit uses the longest run of volumes round the static one in which a real lowest mode keeps a third of its frequency, the share that is left out changes by under 0.05%, the cell relaxed, and the results lie on smooth curves.

The static energy is fitted by a third-order Birch–Murnaghan curve, which gives the calculated pressures within 0.01 GPa, and the phonons' free energy by a parabola, which misses it at 300 K by at most 0.148 meV per atom. Their sum F is least at the equilibrium volume. There B = V·∂²F/∂V², α = (∂s/∂V)/B with s the entropy, and Cp = Cv + T·V·B·α².

| T (K) | Volume (Å³/atom) | B (GPa) | α volume (10⁻⁶/K) | The same to first order | Cp (J/(K mol of atoms)) |
| --- | --- | --- | --- | --- | --- |
| 0 | 30.0275 | 37.9 | 0.0 | 0.0 | 0.000 |
| 50 | 30.0534 | 37.6 | 34.0 | 36.2 | 16.075 |
| 75 | 30.0810 | 37.3 | 39.7 | 42.2 | 20.027 |
| 100 | 30.1124 | 37.1 | 42.3 | 44.7 | 21.975 |
| 125 | 30.1447 | 36.9 | 43.7 | 46.0 | 23.033 |
| 150 | 30.1777 | 36.6 | 44.7 | 46.7 | 23.668 |
| 200 | 30.2461 | 36.1 | 45.9 | 47.5 | 24.371 |
| 250 | 30.3161 | 35.7 | 46.8 | 47.9 | 24.750 |
| 300 | 30.3877 | 35.2 | 47.5 | 48.1 | 24.996 |
| 350 | 30.4609 | 34.7 | 48.2 | 48.2 | 25.179 |
| 400 | 30.5348 | 34.2 | 48.8 | 48.3 | 25.328 |
| 450 | 30.6103 | 33.7 | 49.5 | 48.3 | 25.458 |
| 500 | 30.6866 | 33.2 | 50.1 | 48.4 | 25.578 |
| 600 | 30.8423 | 32.3 | 51.5 | 48.4 | 25.801 |
| 700 | 31.0036 | 31.3 | 52.9 | 48.4 | 26.016 |
| 800 | 31.1703 | 30.3 | 54.3 | 48.5 | 26.233 |
| 900 | 31.3426 | 29.3 | 55.8 | none | 26.456 |
| 1000 | 31.5203 | 28.4 | 57.5 | none | 26.688 |

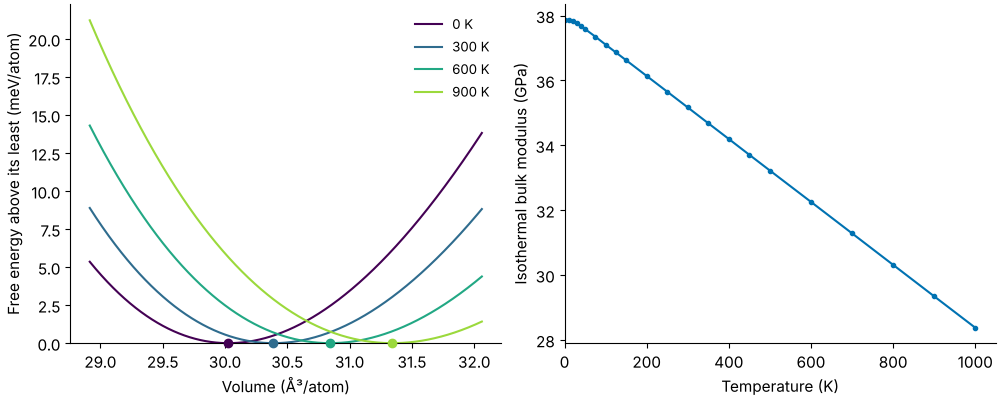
The fitted quasi-harmonic free energy of F1-1 against volume, each curve measured from its own lowest value, with a dot on each minimum that lies inside the range (left). The bulk modulus is the curvature at the minimum (right).

#### Error bars

The first-order calculation was repeated with a supercell of 160 atoms, a mesh of 6×6×4 and strains of ±1.0%. Its lowest mode is 0.17 THz. At 300 K the two runs give the following.

| Run | α along a (10⁻⁶/K) | along b | along c | α volume | γ = αBV/Cv | Static B (GPa) | Cp (J/(K mol of atoms)) | Entropy (J/(K mol of atoms)) |
| --- | --- | --- | --- | --- | --- | --- | --- | --- |
| Main | 8.85 | 32.60 | 6.15 | 48.06 | 1.35 | 38.16 | 25.12 | 51.90 |
| Repeated | 8.80 | 33.37 | 6.40 | 48.55 | 1.36 | 38.17 | 25.11 | 51.90 |

The fit over volume was repeated without an outer volume.

| Fit | B (GPa) | α volume (10⁻⁶/K) |
| --- | --- | --- |
| All volumes | 35.17 | 47.50 |
| Without the smallest | 35.13 | 47.56 |
| Without the largest | 35.78 | 46.00 |

| Value | Source | Arithmetic | Change |
| --- | --- | --- | --- |
| Volume expansion, first order (10⁻⁶/K) | supercell, mesh and strain | 48.55 − 48.06 | 0.49 |
| Volume expansion, first order (10⁻⁶/K) | the two theories | 47.50 − 48.06 | −0.56 |
| Volume expansion, quasi-harmonic over volume (10⁻⁶/K) | the two theories | 48.06 − 47.50 | 0.56 |
| Volume expansion, quasi-harmonic over volume (10⁻⁶/K) | the fit's range | 46.00 − 47.50 | −1.50 |
| Grüneisen parameter, αBV/Cv | supercell, mesh and strain | 1.36 − 1.35 | 0.01 |
| Grüneisen parameter, αBV/Cv | the two theories | −0.56 × 0.0280, which is BV/Cv in 10⁶ K | −0.02 |
| Cp (J/(K mol of atoms)) | supercell, mesh and strain | 25.11 − 25.12 | −0.01 |
| Cp (J/(K mol of atoms)) | the expansion's bar | 2 × 0.74/48.06 × 0.57, which is Cp − Cv | 0.02 |
| Vibrational entropy (J/(K mol of atoms)) | supercell, mesh and strain | 51.90 − 51.90 | 0.00 |
| Static bulk modulus (GPa) | supercell, mesh and strain | 38.17 − 38.16 | 0.01 |
| Bulk modulus, quasi-harmonic over volume (GPa) | the fit's range | 35.78 − 35.17 | 0.61 |

A value's bar is the root of the sum of the squares of its changes, and at least one in the last place that is printed.

### The polymorph's values

| At 300 K | Value | Error bar | The bar covers |
| --- | --- | --- | --- |
| Volume expansion, first order (10⁻⁶/K) | 48.1 | ±0.7 | supercell, mesh and strain; the two theories |
| Volume expansion, quasi-harmonic over volume (10⁻⁶/K) | 47.5 | ±1.6 | the two theories; the fit's range |
| Grüneisen parameter, αBV/Cv | 1.35 | ±0.02 | supercell, mesh and strain; the two theories |
| Cp (J/(K mol of atoms)) | 25.12 | ±0.02 | supercell, mesh and strain; the expansion's bar |
| Vibrational entropy (J/(K mol of atoms)) | 51.90 | ±0.01 | supercell, mesh and strain |
| Static bulk modulus (GPa) | 38.2 | ±0.1 | supercell, mesh and strain |
| Bulk modulus, quasi-harmonic over volume (GPa) | 35.2 | ±0.6 | the fit's range |
| Cp (J/(g K)) | 0.166 | ±0.001 | supercell, mesh and strain; the expansion's bar |
| Debye temperature of the hot limit, from the mean square frequency (K) | 169 | not calculated | nothing |

The linear expansion of F1-1 at 300 K, to first order and in 10⁻⁶/K, is:

| Run | Along a | Along b | Along c | Least principal value | Middle | Greatest |
| --- | --- | --- | --- | --- | --- | --- |
| Main | 8.8 | 32.6 | 6.1 | 4.2 | 9.3 | 34.7 |
| Repeated with other settings | 8.8 | 33.4 | 6.4 | 6.2 | 8.9 | 33.4 |

As a test, six supercells were drawn from the harmonic phonons' own distribution of displacements, with zero-point motion. This is the rms force that the harmonic constants miss in them, as a share of the whole, at the first of 100, 300 and 600 K where it passes 40%. A large share need not shift an element's mean frequency much.

| T (K) | All atoms of F1-1 | Sb | Tl | Bi |
| --- | --- | --- | --- | --- |
| 300 | 33% | 30% | 44% | 34% |

No bar covers anharmonicity beyond the quasi-harmonic level or the functional's error. For Tl in F1-1 44% of the rms force isn't harmonic at 300 K, so that element's motion is rough from there. Values above room temperature assume that the phase survives. The electrons' heat capacity is left out.

## Inelastic neutron scattering of polymorph F1-1

The phonons here are calculated in the learned interatomic potential that was used for the structure search.

A neutron that creates a phonon loses that phonon's energy, so the scattering at each momentum transfer Q maps the spectrum. For one mode of angular frequency ω and eigenvector e, the strength is |Σ b·exp(−Q·U·Q/2)·(Q·e)/√m|²·(n + 1)·ħ/(2ω). Σ runs over the primitive cell's N atoms, b is the natural element's coherent scattering length in pymatgen's table, U the atom's mean square displacement, m its mass and n the mode's occupation. The dynamical matrix is taken at Q with the atoms' positions in its phases, so e already holds the phase factor through which the atoms interfere. S(Q, E) is the sum of the strengths in an energy bin, averaged over the directions of Q, and divided by N and by the bin's width. Modes under 0.1 THz are left out.

### Polymorph F1-1

The phonons are the learned potential's, from a supercell of 240 atoms. In each of 40 shells of Q, 0.25 1/Å thick, 100 vectors were drawn at random. The table gives S(Q, E) in thousandths of fm² per meV and atom, averaged over ranges of Q in 1/Å. Empty rows are skipped. Below the optical modes the scattering comes from few of the vectors, and is the least sure. Warming fills the low modes, but its thermal factor also weakens every one-phonon line, so the warm spectrum can lie under the cold one at high energies.

| Energy (meV) | 20 K, Q 0 to 2 | 20 K, Q 2 to 4 | 20 K, Q 4 to 6 | 20 K, Q 6 to 8 | 20 K, Q 8 to 10 | 300 K, Q 2 to 10 |
| --- | --- | --- | --- | --- | --- | --- |
| 0.0 to 0.5 | 0.0 | 0.0 | 75.9 | 0.2 | 40.7 | 213.6 |
| 0.5 to 1.0 | 0.2 | 8.4 | 132.9 | 87.0 | 210.1 | 496.6 |
| 1.0 to 1.5 | 0.5 | 36.6 | 171.0 | 233.0 | 347.7 | 734.5 |
| 1.5 to 2.0 | 3.6 | 81.3 | 194.8 | 290.2 | 512.3 | 840.2 |
| 2.0 to 2.6 | 2.4 | 85.1 | 189.3 | 367.9 | 491.4 | 774.8 |
| 2.6 to 3.1 | 6.1 | 79.1 | 240.5 | 385.6 | 676.3 | 865.4 |
| 3.1 to 3.6 | 12.3 | 125.5 | 310.9 | 607.5 | 945.8 | 1154.2 |
| 3.6 to 4.1 | 11.3 | 115.8 | 315.2 | 585.1 | 876.2 | 1002.2 |
| 4.1 to 4.6 | 11.7 | 114.5 | 294.7 | 536.0 | 875.4 | 947.4 |
| 4.6 to 5.1 | 9.2 | 95.4 | 259.9 | 480.5 | 739.9 | 803.8 |
| 5.1 to 5.6 | 9.9 | 100.2 | 264.4 | 471.0 | 728.4 | 755.4 |
| 5.6 to 6.1 | 9.5 | 87.8 | 252.5 | 408.5 | 624.0 | 659.4 |
| 6.1 to 6.6 | 8.0 | 71.5 | 180.0 | 324.4 | 529.5 | 520.2 |
| 6.6 to 7.2 | 9.3 | 75.6 | 211.1 | 378.8 | 565.9 | 559.0 |
| 7.2 to 7.7 | 9.4 | 72.3 | 194.4 | 333.0 | 535.5 | 493.9 |
| 7.7 to 8.2 | 8.9 | 66.0 | 181.8 | 322.0 | 502.3 | 431.8 |
| 8.2 to 8.7 | 7.3 | 44.4 | 129.2 | 251.2 | 371.6 | 302.9 |
| 8.7 to 9.2 | 7.7 | 47.0 | 129.8 | 267.8 | 375.0 | 299.4 |
| 9.2 to 9.7 | 5.9 | 43.8 | 110.3 | 219.2 | 296.6 | 244.7 |
| 9.7 to 10.2 | 4.2 | 30.0 | 81.5 | 154.9 | 225.4 | 170.7 |
| 10.2 to 10.7 | 3.8 | 24.6 | 64.5 | 127.4 | 162.3 | 124.1 |
| 10.7 to 11.2 | 3.5 | 18.6 | 44.3 | 94.7 | 132.2 | 85.6 |
| 11.2 to 11.8 | 1.9 | 7.1 | 21.0 | 48.7 | 59.7 | 27.5 |
| 11.8 to 12.3 | 2.2 | 8.2 | 31.7 | 50.3 | 78.4 | 35.4 |
| 12.3 to 12.8 | 1.3 | 5.9 | 17.6 | 34.0 | 45.9 | 31.3 |
| 12.8 to 13.3 | 1.3 | 7.5 | 16.8 | 33.9 | 54.5 | 34.2 |
| 13.3 to 13.8 | 4.3 | 22.7 | 56.8 | 108.8 | 168.3 | 106.5 |
| 13.8 to 14.3 | 3.5 | 19.0 | 48.8 | 86.0 | 138.8 | 84.5 |
| 14.3 to 14.8 | 2.7 | 14.7 | 34.2 | 65.6 | 102.5 | 61.3 |
| 14.8 to 15.3 | 3.9 | 20.1 | 55.4 | 94.3 | 159.1 | 90.6 |
| 15.3 to 15.8 | 5.3 | 31.0 | 66.5 | 129.9 | 213.1 | 120.7 |
| 15.8 to 16.4 | 4.6 | 21.2 | 57.8 | 113.2 | 165.0 | 97.3 |
| 16.4 to 16.9 | 4.2 | 20.3 | 54.8 | 94.4 | 155.0 | 85.8 |
| 16.9 to 17.4 | 4.8 | 25.2 | 58.0 | 112.4 | 181.3 | 96.3 |
| 17.4 to 17.9 | 3.6 | 18.4 | 39.6 | 80.9 | 118.2 | 66.2 |
| 17.9 to 18.4 | 2.6 | 15.6 | 39.1 | 63.4 | 109.9 | 56.7 |
| 18.4 to 18.9 | 1.2 | 6.7 | 16.7 | 32.2 | 54.5 | 26.7 |
| 18.9 to 19.4 | 0.6 | 3.3 | 5.9 | 18.0 | 20.3 | 11.6 |
| 19.4 to 19.9 | 0.2 | 1.6 | 3.4 | 4.3 | 9.7 | 4.5 |

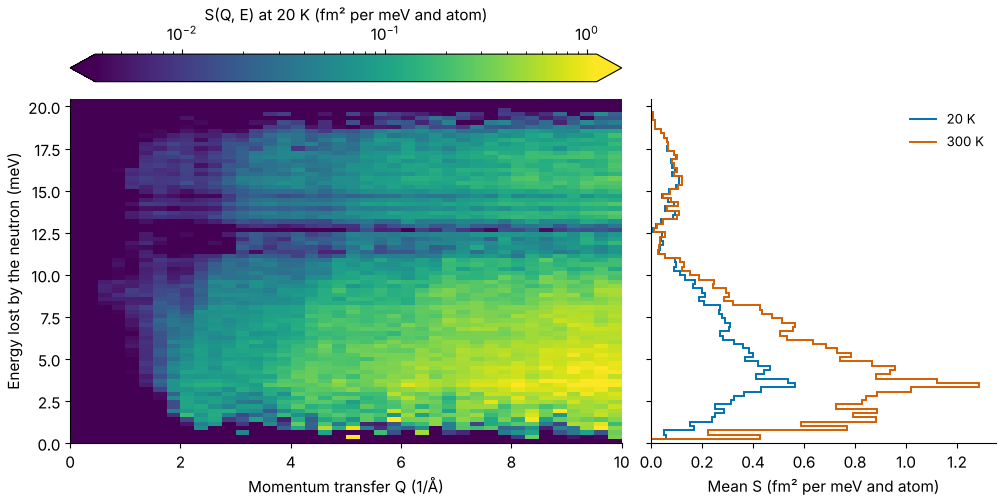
The coherent one-phonon scattering by a powder of F1-1 at 20 K (left, on a logarithmic scale), and its mean over Q from 2 to 10 1/Å at two temperatures (right). The speckle comes from sampling 100 vectors in each shell of Q.

These are the peaks of the mean spectrum at 20 K. A peak is a bin, 0.26 meV wide, that stands over three combined standard errors above the dip between it and any higher one. The search starts after the first bin that lies wholly above 0.1 THz, and at most the ten highest are listed.

| Energy (meV) | THz | S (fm² per meV and atom) | Standard error of S over ten batches of directions |
| --- | --- | --- | --- |
| 3.5 | 0.83 | 0.5653 | ±0.0190 |
| 4.5 | 1.08 | 0.4677 | ±0.0115 |
| 7.0 | 1.70 | 0.3103 | ±0.0089 |
| 11.9 | 2.87 | 0.0464 | ±0.0043 |
| 13.7 | 3.31 | 0.0941 | ±0.0037 |
| 14.2 | 3.43 | 0.0911 | ±0.0015 |
| 15.7 | 3.80 | 0.1107 | ±0.0027 |
| 17.0 | 4.11 | 0.0996 | ±0.0030 |

### Limits

As a test, six supercells were drawn from the harmonic phonons' own distribution of displacements, with zero-point motion. This is the rms force that the harmonic constants miss in them, as a share of the whole, at the first of 100, 300 and 600 K where it passes 40%. A large share need not shift an element's mean frequency much.

| T (K) | All atoms of F1-1 | Sb | Tl | Bi |
| --- | --- | --- | --- | --- |
| 300 | 33% | 30% | 44% | 34% |

The bars cover the sampling alone. Incoherent scattering, absorption, scattering by several phonons and the modes' widths are left out, as is which Q and E an instrument can reach. For Tl in F1-1 44% of the rms force isn't harmonic at 300 K, so that element's motion is rough from there.

## Powder patterns and thermal motion of polymorph F1-1

DFT here is VASP in r²SCAN+rVV10.

The phonons here are calculated in the learned interatomic potential that was used for the structure search.

A powder pattern is how a laboratory would recognise the phase. The lines' places follow from the cell by Bragg's law, λ = 2d sin θ, and their strengths from the structure factor F = Σ f·exp(−2π² g·U·g)·exp(2πi g·r), summed over the atoms. Here g is the reciprocal vector of length 1/d, r an atom's place, U its tensor of mean square displacements, and f its scattering strength. For X-rays f starts at the atomic number and falls with sin θ/λ, and for neutrons it's a fixed length, which doesn't grow with the atomic number. Both come from standard tables for neutral, natural atoms. The wavelength is set to λ = 1.5406 Å (copper Kα₁) throughout.

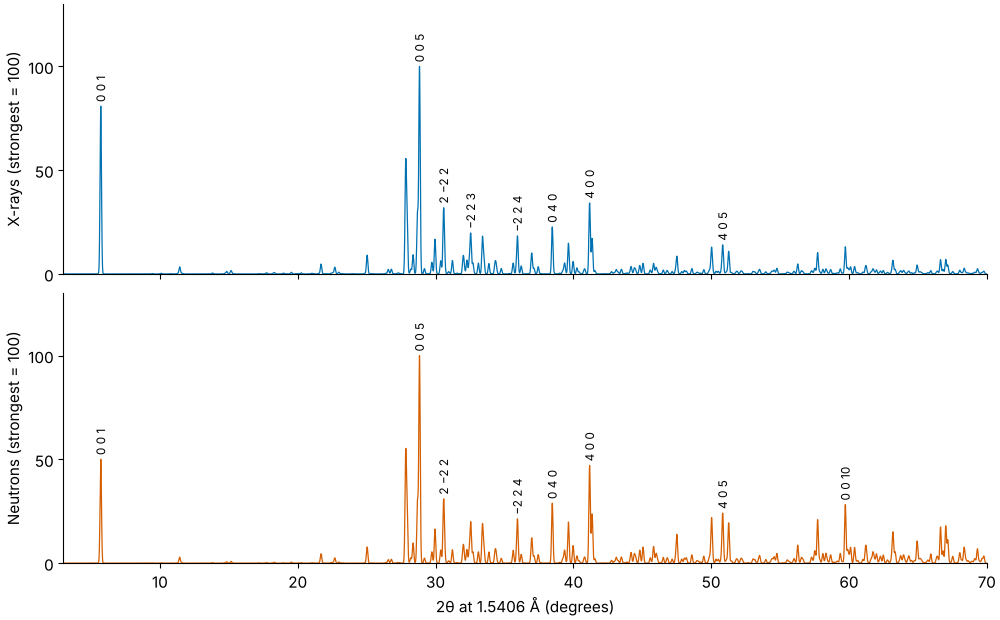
The calculated powder pattern of F1-1, for X-rays (top) and neutrons (bottom). Lines are given a full width of 0.12°, and some strong peaks are labelled, in the conventional cell of F1-1, by the reflection that adds the most at their top.

### Polymorph F1-1

DFT's static cell, in P1, has a = 8.737, b = 9.273 and c = 15.461 Å, with α = 86.9°, β = 89.6° and γ = 89.8°. The thermal strain comes from the learned potential's phonons in twelve strained cells. To first order it is the elastic compliance times Σ E·γ/V, where E is a mode's energy with its zero-point part, γ its Grüneisen tensor and V the volume. At 300 K that gives 0.29%, 0.99% and 0.18% along a, b and c. The cell then has a = 8.762, b = 9.365 and c = 15.488 Å, with α = 87.1°, β = 89.5° and γ = 89.8°, which is 1.5% larger in volume. The fractional coordinates are left as DFT's.

#### Thermal motion

An atom of mass m has U = Σ E·e·e*/(m·ω²), averaged over the mesh's wave vectors and summed over the branches, where E is a mode's energy with its zero-point part and e the atom's part of its eigenvector. These come from the learned potential's harmonic phonons, on a mesh of 10×8×6. A finite mesh misses a little of the longest waves' motion. At 300 K the distinct sites have the following, in Å², with B = 8π²U for the mean.

| Element and Wyckoff letter | x | y | z | Least U | Middle | Greatest | Mean U | B |
| --- | --- | --- | --- | --- | --- | --- | --- | --- |
| Sb a | 0.9183 | 0.9800 | 0.3910 | 0.0128 | 0.0138 | 0.0145 | 0.0137 | 1.08 |
| Sb a | 0.9216 | 0.0136 | 0.1989 | 0.0133 | 0.0142 | 0.0147 | 0.0141 | 1.11 |
| Sb a | 0.1739 | 0.7540 | 0.9981 | 0.0135 | 0.0169 | 0.0176 | 0.0160 | 1.26 |
| Sb a | 0.6589 | 0.7396 | 0.5874 | 0.0130 | 0.0161 | 0.0170 | 0.0154 | 1.21 |
| Sb a | 0.6697 | 0.2730 | 0.3979 | 0.0131 | 0.0142 | 0.0147 | 0.0140 | 1.10 |
| Sb a | 0.6721 | 0.2235 | 0.1886 | 0.0133 | 0.0142 | 0.0150 | 0.0141 | 1.12 |
| Sb a | 0.6695 | 0.2383 | 0.5870 | 0.0139 | 0.0154 | 0.0168 | 0.0154 | 1.21 |
| Sb a | 0.6682 | 0.7717 | 0.3985 | 0.0130 | 0.0142 | 0.0148 | 0.0140 | 1.11 |
| Sb a | 0.6713 | 0.7216 | 0.1888 | 0.0132 | 0.0144 | 0.0152 | 0.0143 | 1.13 |
| Sb a | 0.9165 | 0.0319 | 0.6090 | 0.0155 | 0.0164 | 0.0211 | 0.0177 | 1.40 |
| Sb a | 0.4187 | 0.9816 | 0.3889 | 0.0132 | 0.0134 | 0.0146 | 0.0137 | 1.08 |
| Sb a | 0.4221 | 0.0154 | 0.1970 | 0.0133 | 0.0138 | 0.0145 | 0.0139 | 1.09 |
| Sb a | 0.4183 | 0.4809 | 0.3904 | 0.0127 | 0.0139 | 0.0145 | 0.0137 | 1.08 |
| Sb a | 0.4213 | 0.5131 | 0.1978 | 0.0130 | 0.0142 | 0.0147 | 0.0140 | 1.10 |
| Sb a | 0.6794 | 0.2622 | 0.9995 | 0.0138 | 0.0160 | 0.0168 | 0.0155 | 1.23 |
| Sb a | 0.1592 | 0.2402 | 0.5881 | 0.0131 | 0.0166 | 0.0176 | 0.0158 | 1.24 |
| Sb a | 0.1698 | 0.7722 | 0.3970 | 0.0131 | 0.0142 | 0.0146 | 0.0140 | 1.10 |
| Sb a | 0.1708 | 0.7218 | 0.1869 | 0.0131 | 0.0143 | 0.0149 | 0.0141 | 1.12 |
| Sb a | 0.6758 | 0.7493 | 0.9999 | 0.0140 | 0.0147 | 0.0172 | 0.0153 | 1.21 |
| Sb a | 0.1697 | 0.7372 | 0.5858 | 0.0138 | 0.0150 | 0.0165 | 0.0151 | 1.19 |
| Sb a | 0.1683 | 0.2722 | 0.3984 | 0.0130 | 0.0142 | 0.0149 | 0.0140 | 1.11 |
| Sb a | 0.1706 | 0.2227 | 0.1914 | 0.0136 | 0.0148 | 0.0156 | 0.0147 | 1.16 |
| Sb a | 0.9205 | 0.4751 | 0.9776 | 0.0145 | 0.0175 | 0.0209 | 0.0176 | 1.39 |
| Sb a | 0.4166 | 0.5308 | 0.6090 | 0.0152 | 0.0159 | 0.0209 | 0.0173 | 1.37 |
| Sb a | 0.9186 | 0.4821 | 0.3882 | 0.0131 | 0.0136 | 0.0144 | 0.0137 | 1.08 |
| Sb a | 0.9220 | 0.5130 | 0.1959 | 0.0128 | 0.0138 | 0.0144 | 0.0137 | 1.08 |
| Tl a | 0.6267 | 0.9409 | 0.7893 | 0.0257 | 0.0286 | 0.0399 | 0.0314 | 2.48 |
| Tl a | 0.7217 | 0.5617 | 0.8010 | 0.0244 | 0.0281 | 0.0355 | 0.0293 | 2.32 |
| Tl a | 0.8642 | 0.2034 | 0.7941 | 0.0260 | 0.0308 | 0.0400 | 0.0323 | 2.55 |
| Tl a | 0.9812 | 0.8027 | 0.7854 | 0.0271 | 0.0281 | 0.0402 | 0.0318 | 2.51 |
| Tl a | 0.1240 | 0.4448 | 0.7897 | 0.0243 | 0.0284 | 0.0434 | 0.0320 | 2.53 |
| Tl a | 0.2203 | 0.0614 | 0.7978 | 0.0229 | 0.0287 | 0.0366 | 0.0294 | 2.32 |
| Tl a | 0.3645 | 0.7043 | 0.7932 | 0.0255 | 0.0290 | 0.0416 | 0.0320 | 2.53 |
| Tl a | 0.4809 | 0.3018 | 0.7873 | 0.0268 | 0.0294 | 0.0394 | 0.0319 | 2.52 |
| Bi a | 0.4144 | 0.0231 | 0.6089 | 0.0143 | 0.0160 | 0.0195 | 0.0166 | 1.31 |
| Bi a | 0.1708 | 0.2544 | 0.9968 | 0.0139 | 0.0150 | 0.0182 | 0.0157 | 1.24 |
| Bi a | 0.4262 | 0.9702 | 0.9768 | 0.0144 | 0.0178 | 0.0198 | 0.0173 | 1.37 |
| Bi a | 0.4256 | 0.4775 | 0.9758 | 0.0147 | 0.0153 | 0.0232 | 0.0177 | 1.40 |
| Bi a | 0.9141 | 0.5231 | 0.6082 | 0.0142 | 0.0159 | 0.0211 | 0.0171 | 1.35 |
| Bi a | 0.9206 | 0.9693 | 0.9761 | 0.0146 | 0.0153 | 0.0229 | 0.0176 | 1.39 |

| T (K) | Mean U of Sb | Mean U of Tl | Mean U of Bi |
| --- | --- | --- | --- |
| 0 | 0.0018 | 0.0022 | 0.0016 |
| 100 | 0.0052 | 0.0106 | 0.0058 |
| 200 | 0.0100 | 0.0209 | 0.0114 |
| 300 | 0.0148 | 0.0313 | 0.0170 |
| 400 | 0.0197 | 0.0417 | 0.0226 |
| 600 | 0.0294 | 0.0624 | 0.0339 |
| 900 | 0.0441 | 0.0936 | 0.0508 |

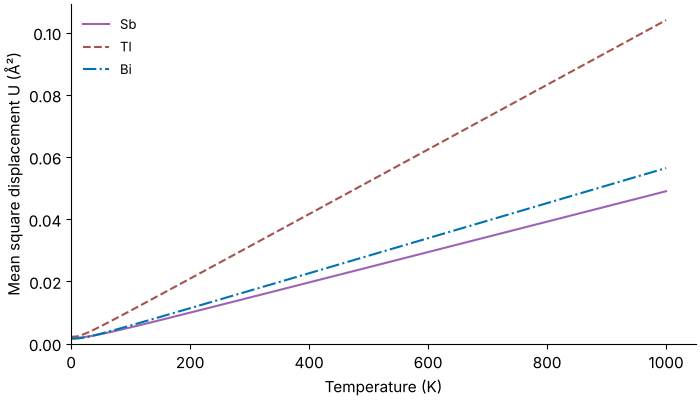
The harmonic mean square displacement along one direction in F1-1, averaged over directions and over each element's atoms. What remains at 0 K is zero-point motion.

#### The strongest X-ray line, worked through

For 0 0 5, d = 3.0936 Å, so 2θ = 28.84° and sin θ/λ = 0.1616 per Å. Each element's sum is over its atoms in the calculated cell of 40, and holds their phases and thermal factors.

| Element | f (electrons) | Sum, real part | Imaginary part |
| --- | --- | --- | --- |
| Sb | 43.31 | 24.085 | −4.815 |
| Tl | 71.94 | 7.239 | −1.799 |
| Bi | 73.37 | 4.912 | −1.534 |

Adding f times each sum gives |F| = 1976.4 electrons. The line's strength is |F|² times the number of equivalent reflections, 2, times the Lorentz and polarisation factor (1 + cos²2θ)/(sin²θ·cos θ) = 29.4. Neutrons have the same form without the factor 1 + cos²2θ.

#### Lines

From 2θ = 3.1° to 70°, 190 distinct reflections reach 1% of the strongest for X-rays or for neutrons. These are the 150 strongest. Reflections that overlap are listed apart.

| h k l | d (Å) | 2θ (°) | Equivalents | X-ray F (electrons) | X-ray strength (strongest = 100) | Neutron F (fm) | Neutron strength (strongest = 100) |
| --- | --- | --- | --- | --- | --- | --- | --- |
| 0 0 1 | 15.4678 | 5.71 | 2 | 341.1 | 81.3 | 35.5 | 50.4 |
| 0 0 2 | 7.7339 | 11.43 | 2 | 141.3 | 3.4 | 17.0 | 2.9 |
| 0 2 2 | 4.0939 | 21.69 | 2 | 319.2 | 4.8 | 39.9 | 4.5 |
| 0 2 −2 | 3.9154 | 22.69 | 2 | 277.5 | 3.3 | 31.2 | 2.5 |
| 0 2 3 | 3.5539 | 25.04 | 2 | 510.1 | 9.0 | 59.8 | 7.7 |
| 2 0 3 | 3.3527 | 26.57 | 2 | 243.6 | 1.8 | 27.5 | 1.5 |
| 2 0 −3 | 3.3245 | 26.79 | 2 | 278.0 | 2.3 | 31.5 | 1.9 |
| 2 2 0 | 3.2026 | 27.83 | 2 | 1363.7 | 51.3 | 169.7 | 50.9 |
| 2 −2 0 | 3.1916 | 27.93 | 2 | 940.8 | 24.2 | 118.6 | 24.7 |
| 2 2 1 | 3.1618 | 28.20 | 2 | 279.0 | 2.1 | 37.6 | 2.4 |
| −2 2 1 | 3.1433 | 28.37 | 2 | 591.5 | 9.3 | 75.5 | 9.7 |
| 2 2 −1 | 3.1110 | 28.67 | 2 | 450.5 | 5.3 | 57.8 | 5.6 |
| 2 −2 1 | 3.1086 | 28.69 | 2 | 961.5 | 23.9 | 120.4 | 24.2 |
| 0 0 5 | 3.0936 | 28.84 | 2 | 1976.4 | 100.0 | 246.0 | 100.0 |
| 0 2 4 | 3.0565 | 29.19 | 2 | 321.5 | 2.6 | 38.9 | 2.4 |
| 2 2 2 | 3.0025 | 29.73 | 2 | 486.1 | 5.7 | 59.3 | 5.5 |
| −2 2 2 | 2.9800 | 29.96 | 2 | 844.7 | 16.8 | 103.7 | 16.5 |
| 1 3 0 | 2.9403 | 30.37 | 2 | 526.0 | 6.3 | 64.8 | 6.3 |
| 2 −2 2 | 2.9215 | 30.58 | 2 | 1004.2 | 22.8 | 122.5 | 22.2 |
| 2 2 −2 | 2.9173 | 30.62 | 2 | 573.4 | 7.4 | 69.4 | 7.1 |
| 1 3 1 | 2.9157 | 30.64 | 2 | 517.1 | 6.0 | 63.1 | 5.9 |
| 1 3 −1 | 2.8623 | 31.22 | 2 | 542.9 | 6.4 | 66.9 | 6.4 |
| 1 3 2 | 2.7955 | 31.99 | 2 | 506.1 | 5.2 | 62.2 | 5.3 |
| 3 1 0 | 2.7906 | 32.05 | 2 | 505.7 | 5.2 | 62.9 | 5.4 |
| 2 2 3 | 2.7715 | 32.27 | 2 | 576.8 | 6.7 | 70.2 | 6.6 |
| 3 1 1 | 2.7574 | 32.44 | 2 | 524.1 | 5.5 | 64.8 | 5.6 |
| −2 2 3 | 2.7486 | 32.55 | 2 | 980.6 | 19.0 | 120.8 | 19.2 |
| 3 1 −1 | 2.7352 | 32.71 | 2 | 504.3 | 5.0 | 62.8 | 5.2 |
| 1 3 −2 | 2.7036 | 33.11 | 2 | 517.6 | 5.1 | 64.8 | 5.4 |
| 2 −2 3 | 2.6803 | 33.40 | 2 | 965.3 | 17.4 | 120.5 | 18.2 |
| 2 2 −3 | 2.6722 | 33.51 | 2 | 611.2 | 6.9 | 76.0 | 7.2 |
| 3 1 2 | 2.6446 | 33.87 | 2 | 522.3 | 4.9 | 65.5 | 5.2 |
| 1 3 3 | 2.6114 | 34.31 | 2 | 495.4 | 4.3 | 62.8 | 4.7 |
| 3 1 −2 | 2.6057 | 34.39 | 2 | 488.9 | 4.2 | 61.8 | 4.5 |
| 0 0 6 | 2.5780 | 34.77 | 2 | 392.5 | 2.6 | 44.9 | 2.4 |
| 2 2 4 | 2.5174 | 35.64 | 2 | 561.4 | 5.1 | 74.0 | 6.1 |
| 1 3 −3 | 2.5006 | 35.88 | 2 | 479.3 | 3.7 | 60.9 | 4.1 |
| −2 2 4 | 2.4962 | 35.95 | 2 | 1025.0 | 16.7 | 133.6 | 19.6 |
| 3 1 3 | 2.4784 | 36.22 | 2 | 491.7 | 3.8 | 62.7 | 4.3 |
| 3 1 −3 | 2.4307 | 36.95 | 2 | 485.8 | 3.5 | 62.0 | 4.0 |
| 2 −2 4 | 2.4282 | 36.99 | 2 | 694.3 | 7.2 | 92.6 | 8.9 |
| 2 2 −4 | 2.4186 | 37.14 | 2 | 423.4 | 2.7 | 58.0 | 3.5 |
| 1 3 4 | 2.3995 | 37.45 | 2 | 492.8 | 3.5 | 63.7 | 4.1 |
| 0 4 0 | 2.3381 | 38.47 | 2 | 1289.2 | 22.8 | 173.1 | 29.0 |
| 0 4 −1 | 2.2949 | 39.23 | 2 | 325.0 | 1.4 | 45.4 | 1.9 |
| 3 1 4 | 2.2882 | 39.34 | 2 | 484.2 | 3.1 | 62.3 | 3.6 |
| 1 3 −4 | 2.2858 | 39.39 | 2 | 458.4 | 2.7 | 59.3 | 3.3 |
| 2 2 5 | 2.2717 | 39.64 | 2 | 1068.7 | 14.6 | 146.0 | 19.6 |
| −2 2 5 | 2.2532 | 39.98 | 2 | 687.7 | 5.9 | 96.7 | 8.4 |
| 3 1 −4 | 2.2384 | 40.26 | 2 | 487.3 | 2.9 | 62.7 | 3.5 |
| 0 4 −2 | 2.2076 | 40.84 | 2 | 342.3 | 1.4 | 43.6 | 1.7 |
| 2 −2 5 | 2.1908 | 41.17 | 2 | 863.6 | 8.8 | 120.8 | 12.5 |
| 4 0 0 | 2.1905 | 41.18 | 2 | 1449.5 | 24.7 | 198.2 | 33.7 |
| 1 3 5 | 2.1869 | 41.25 | 2 | 457.4 | 2.5 | 60.4 | 3.1 |
| 2 2 −5 | 2.1811 | 41.36 | 2 | 1205.6 | 16.9 | 166.3 | 23.5 |
| 3 1 5 | 2.0964 | 43.12 | 2 | 443.6 | 2.1 | 59.1 | 2.8 |
| 1 3 −5 | 2.0796 | 43.48 | 2 | 449.0 | 2.1 | 60.2 | 2.8 |
| 3 1 −5 | 2.0486 | 44.17 | 2 | 433.8 | 1.9 | 58.2 | 2.6 |
| 0 4 4 | 2.0469 | 44.21 | 2 | 420.0 | 1.8 | 58.7 | 2.6 |
| 0 2 7 | 2.0379 | 44.42 | 2 | 503.2 | 2.5 | 72.3 | 3.9 |
| −2 2 6 | 2.0336 | 44.52 | 2 | 409.0 | 1.7 | 60.0 | 2.7 |
| 2 4 2 | 2.0203 | 44.83 | 2 | 592.3 | 3.4 | 85.6 | 5.4 |
| −2 4 2 | 2.0107 | 45.05 | 2 | 645.0 | 4.0 | 92.6 | 6.3 |
| 4 0 −3 | 2.0099 | 45.07 | 2 | 351.7 | 1.2 | 46.4 | 1.6 |
| 1 3 6 | 1.9887 | 45.58 | 2 | 439.9 | 1.8 | 58.8 | 2.5 |
| 2 0 7 | 1.9798 | 45.80 | 2 | 310.0 | 0.9 | 45.7 | 1.5 |
| 2 −2 6 | 1.9785 | 45.83 | 2 | 662.9 | 4.1 | 95.4 | 6.5 |
| 2 4 −2 | 1.9720 | 45.98 | 2 | 418.4 | 1.6 | 57.2 | 2.3 |
| 2 −4 2 | 1.9708 | 46.02 | 2 | 366.6 | 1.2 | 49.7 | 1.7 |
| 2 4 3 | 1.9505 | 46.52 | 2 | 457.7 | 1.9 | 63.6 | 2.8 |
| −2 4 3 | 1.9399 | 46.79 | 2 | 382.7 | 1.3 | 53.2 | 1.9 |
| −4 2 2 | 1.9254 | 47.17 | 2 | 358.8 | 1.1 | 53.1 | 1.9 |
| 3 1 6 | 1.9159 | 47.41 | 2 | 418.9 | 1.5 | 57.6 | 2.2 |
| 0 4 5 | 1.9121 | 47.51 | 2 | 946.1 | 7.6 | 136.5 | 12.5 |
| 4 0 −4 | 1.8990 | 47.86 | 2 | 342.7 | 1.0 | 51.2 | 1.7 |
| 1 3 −6 | 1.8918 | 48.05 | 2 | 441.1 | 1.6 | 60.0 | 2.4 |
| 3 1 −6 | 1.8721 | 48.59 | 2 | 398.0 | 1.3 | 55.6 | 2.0 |
| 4 2 3 | 1.8719 | 48.60 | 2 | 402.6 | 1.3 | 55.7 | 2.0 |
| −2 2 7 | 1.8411 | 49.47 | 2 | 503.5 | 2.0 | 71.0 | 3.1 |
| 1 −5 0 | 1.8280 | 49.84 | 2 | 391.7 | 1.2 | 54.2 | 1.8 |
| −1 5 1 | 1.8255 | 49.92 | 2 | 405.0 | 1.3 | 57.0 | 2.0 |
| 0 4 −5 | 1.8217 | 50.03 | 2 | 1264.1 | 12.1 | 183.8 | 20.7 |
| 0 2 8 | 1.8194 | 50.10 | 2 | 483.5 | 1.8 | 68.1 | 2.8 |
| 1 3 7 | 1.8108 | 50.35 | 2 | 410.0 | 1.3 | 55.9 | 1.9 |
| 1 −5 1 | 1.8054 | 50.51 | 2 | 388.2 | 1.1 | 52.9 | 1.7 |
| −1 5 2 | 1.7982 | 50.73 | 2 | 398.4 | 1.2 | 56.1 | 1.9 |
| 4 0 5 | 1.7950 | 50.83 | 2 | 1252.8 | 11.5 | 183.6 | 20.1 |
| 2 −2 7 | 1.7933 | 50.88 | 2 | 703.5 | 3.6 | 98.1 | 5.7 |
| 2 2 −7 | 1.7851 | 51.13 | 2 | 362.4 | 0.9 | 50.4 | 1.5 |
| 4 0 −5 | 1.7805 | 51.27 | 2 | 1235.2 | 10.9 | 182.0 | 19.5 |
| 1 −5 2 | 1.7604 | 51.90 | 2 | 375.7 | 1.0 | 52.6 | 1.6 |
| 3 1 7 | 1.7522 | 52.16 | 2 | 421.0 | 1.2 | 59.4 | 2.0 |
| −1 5 3 | 1.7492 | 52.25 | 2 | 368.0 | 0.9 | 51.7 | 1.5 |
| 1 3 −7 | 1.7253 | 53.04 | 2 | 413.2 | 1.1 | 58.0 | 1.9 |
| 5 −1 0 | 1.7213 | 53.17 | 2 | 374.5 | 0.9 | 53.5 | 1.6 |
| 3 1 −7 | 1.7131 | 53.44 | 2 | 370.2 | 0.9 | 53.1 | 1.6 |
| −5 1 1 | 1.7109 | 53.52 | 2 | 382.0 | 0.9 | 53.1 | 1.5 |
| 5 −1 1 | 1.7106 | 53.53 | 2 | 385.0 | 1.0 | 54.9 | 1.7 |
| 1 −5 3 | 1.6978 | 53.96 | 2 | 393.9 | 1.0 | 56.3 | 1.7 |
| 5 −1 2 | 1.6799 | 54.59 | 2 | 373.5 | 0.9 | 53.6 | 1.5 |
| −2 2 8 | 1.6747 | 54.77 | 2 | 657.1 | 2.7 | 92.8 | 4.6 |
| 0 2 9 | 1.6401 | 56.03 | 2 | 424.6 | 1.1 | 61.0 | 1.9 |
| 2 −2 8 | 1.6335 | 56.27 | 2 | 779.6 | 3.5 | 112.1 | 6.4 |
| 2 2 −8 | 1.6262 | 56.55 | 2 | 507.2 | 1.5 | 72.8 | 2.7 |
| 1 −5 4 | 1.6232 | 56.66 | 2 | 399.4 | 0.9 | 57.9 | 1.7 |
| 3 1 8 | 1.6068 | 57.29 | 2 | 384.5 | 0.8 | 55.7 | 1.5 |
| 4 4 0 | 1.6013 | 57.51 | 2 | 652.6 | 2.4 | 102.8 | 5.2 |
| 4 4 1 | 1.5995 | 57.58 | 2 | 384.2 | 0.8 | 61.5 | 1.8 |
| 4 −4 0 | 1.5958 | 57.72 | 2 | 1306.7 | 9.4 | 199.0 | 19.3 |
| −4 4 1 | 1.5920 | 57.88 | 2 | 431.3 | 1.0 | 58.6 | 1.7 |
| 4 4 −1 | 1.5862 | 58.11 | 2 | 625.7 | 2.1 | 95.1 | 4.4 |
| 4 4 2 | 1.5809 | 58.32 | 2 | 568.2 | 1.7 | 84.2 | 3.4 |
| 4 4 −2 | 1.5555 | 59.37 | 2 | 687.0 | 2.4 | 99.9 | 4.7 |
| 4 4 3 | 1.5472 | 59.72 | 2 | 658.3 | 2.2 | 95.5 | 4.2 |
| 2 4 7 | 1.5469 | 59.73 | 2 | 777.4 | 3.1 | 122.0 | 6.9 |
| 0 0 10 | 1.5468 | 59.74 | 2 | 1252.4 | 8.0 | 194.2 | 17.4 |
| 0 6 2 | 1.5431 | 59.89 | 2 | 624.0 | 2.0 | 100.1 | 4.6 |
| 2 2 9 | 1.5407 | 59.99 | 2 | 502.5 | 1.3 | 77.1 | 2.7 |
| −2 4 7 | 1.5379 | 60.11 | 2 | 818.0 | 3.3 | 128.1 | 7.5 |
| −2 2 9 | 1.5313 | 60.40 | 2 | 826.2 | 3.4 | 125.7 | 7.2 |
| 0 6 −2 | 1.5134 | 61.19 | 2 | 502.9 | 1.2 | 76.8 | 2.6 |
| 0 6 3 | 1.5133 | 61.20 | 2 | 539.4 | 1.4 | 83.3 | 3.1 |
| 4 4 −3 | 1.5119 | 61.26 | 2 | 675.3 | 2.2 | 101.1 | 4.5 |
| 4 4 4 | 1.5012 | 61.74 | 2 | 695.8 | 2.3 | 106.7 | 5.0 |
| 4 2 7 | 1.4991 | 61.84 | 2 | 414.4 | 0.8 | 67.9 | 2.0 |
| 2 −2 9 | 1.4958 | 61.99 | 2 | 649.7 | 2.0 | 101.1 | 4.5 |
| 2 2 −9 | 1.4893 | 62.29 | 2 | 462.1 | 1.0 | 73.4 | 2.3 |
| −4 2 7 | 1.4851 | 62.49 | 2 | 578.3 | 1.5 | 92.2 | 3.7 |
| 0 6 −3 | 1.4717 | 63.12 | 2 | 407.5 | 0.7 | 69.0 | 2.0 |
| 0 6 4 | 1.4716 | 63.13 | 2 | 401.3 | 0.7 | 59.5 | 1.5 |
| 2 6 0 | 1.4702 | 63.20 | 2 | 1076.9 | 5.2 | 169.5 | 12.2 |
| 2 −6 0 | 1.4670 | 63.35 | 2 | 688.7 | 2.1 | 111.2 | 5.2 |
| 4 4 −4 | 1.4586 | 63.75 | 2 | 455.4 | 0.9 | 74.0 | 2.3 |
| 2 −6 1 | 1.4544 | 63.96 | 2 | 449.3 | 0.9 | 71.2 | 2.1 |
| 4 4 5 | 1.4463 | 64.36 | 2 | 434.9 | 0.8 | 73.4 | 2.2 |
| −4 4 5 | 1.4348 | 64.94 | 2 | 1002.8 | 4.2 | 161.2 | 10.6 |
| 2 2 10 | 1.4156 | 65.93 | 2 | 632.5 | 1.6 | 105.4 | 4.4 |
| −2 2 10 | 1.4075 | 66.36 | 2 | 364.2 | 0.5 | 64.8 | 1.7 |
| 4 2 8 | 1.4061 | 66.44 | 2 | 431.4 | 0.7 | 68.0 | 1.8 |
| 4 −4 5 | 1.4023 | 66.64 | 2 | 1293.8 | 6.7 | 208.2 | 17.1 |
| 4 4 −5 | 1.3990 | 66.82 | 2 | 690.9 | 1.9 | 115.4 | 5.2 |
| 6 2 0 | 1.3953 | 67.02 | 2 | 1296.7 | 6.6 | 209.3 | 17.1 |
| 6 −2 0 | 1.3926 | 67.17 | 2 | 900.7 | 3.2 | 148.6 | 8.6 |
| −2 6 4 | 1.3923 | 67.18 | 2 | 454.6 | 0.8 | 72.0 | 2.0 |
| 6 −2 1 | 1.3861 | 67.52 | 2 | 438.3 | 0.7 | 73.6 | 2.1 |
| 2 −2 10 | 1.3768 | 68.04 | 2 | 603.2 | 1.4 | 103.2 | 4.1 |
| 2 2 −10 | 1.3711 | 68.36 | 2 | 823.8 | 2.6 | 138.0 | 7.2 |
| 6 −2 2 | 1.3689 | 68.49 | 2 | 420.9 | 0.7 | 64.5 | 1.6 |
| 2 6 5 | 1.3545 | 69.32 | 2 | 788.4 | 2.3 | 129.8 | 6.3 |
| −2 6 5 | 1.3489 | 69.65 | 2 | 440.1 | 0.7 | 75.8 | 2.1 |

### Limits

As a test, six supercells were drawn from the harmonic phonons' own distribution of displacements, with zero-point motion. This is the rms force that the harmonic constants miss in them, as a share of the whole, at the first of 100, 300 and 600 K where it passes 40%. A large share need not shift an element's mean frequency much.

| T (K) | All atoms of F1-1 | Sb | Tl | Bi |
| --- | --- | --- | --- | --- |
| 300 | 33% | 30% | 44% | 34% |

Texture, absorption, anomalous scattering and diffuse scattering are left out. For Tl in F1-1 44% of the rms force isn't harmonic at 300 K, so that element's motion is rough from there.

## Local structure and the atoms' vibrations of polymorph F1-1

The phonons here are calculated in the learned interatomic potential that was used for the structure search.

Total scattering and X-ray absorption fine structure see distances between atoms, blurred by vibration. Neighbours tend to move together, so the blur is less than their separate motions would give. For two atoms joined by the unit vector d, the mean square relative displacement is σ² = d·U₁·d + d·U₂·d − 2⟨(d·u₁)(d·u₂)⟩, where U is an atom's own mean square displacement and the last term is summed over all the phonons with their phases.

### Polymorph F1-1

The phonons are the learned potential's, from a supercell of 240 atoms and a mesh of 10×8×6 wave vectors. Distances are those of its static structure, with no thermal expansion.

#### Near contacts

Each row is a set of contacts that symmetry makes equal, in the first shell of its two elements. Two elements are listed if their shortest distance is within 1.25 times the larger of their nearest-neighbour distances. A shell ends at the widest gap in their distances that begins within 1.35 times the shortest. σ² is in Å². The last column is the share of the two atoms' separate motion at 300 K that their moving together removes.

| Pair | Length (Å) | In the primitive cell | σ² at 20 K | σ² at 100 K | σ² at 200 K | σ² at 300 K | σ² at 450 K | σ² at 600 K | Correlation |
| --- | --- | --- | --- | --- | --- | --- | --- | --- | --- |
| Sb–Sb | 2.888 | 1 | 0.0020 | 0.0027 | 0.0045 | 0.0064 | 0.0095 | 0.0125 | 81% |
| Sb–Sb | 2.890 | 1 | 0.0020 | 0.0027 | 0.0045 | 0.0064 | 0.0095 | 0.0125 | 81% |
| Sb–Sb | 2.895 | 1 | 0.0020 | 0.0028 | 0.0046 | 0.0066 | 0.0098 | 0.0130 | 79% |
| Sb–Sb | 2.896 | 1 | 0.0021 | 0.0028 | 0.0046 | 0.0067 | 0.0099 | 0.0131 | 79% |
| Sb–Sb | 2.897 | 1 | 0.0021 | 0.0029 | 0.0048 | 0.0069 | 0.0102 | 0.0135 | 79% |
| Sb–Sb | 2.916 | 1 | 0.0020 | 0.0027 | 0.0046 | 0.0066 | 0.0097 | 0.0128 | 77% |
| Sb–Sb | 2.918 | 1 | 0.0020 | 0.0027 | 0.0045 | 0.0065 | 0.0096 | 0.0127 | 76% |
| Sb–Sb | 2.921 | 1 | 0.0020 | 0.0027 | 0.0046 | 0.0066 | 0.0097 | 0.0128 | 76% |
| Sb–Sb | 2.922 | 1 | 0.0021 | 0.0028 | 0.0046 | 0.0067 | 0.0098 | 0.0130 | 76% |
| Sb–Sb | 2.922 | 1 | 0.0021 | 0.0030 | 0.0050 | 0.0073 | 0.0107 | 0.0142 | 76% |
| Sb–Sb | 2.923 | 1 | 0.0020 | 0.0027 | 0.0045 | 0.0065 | 0.0096 | 0.0127 | 76% |
| Sb–Sb | 2.923 | 1 | 0.0022 | 0.0031 | 0.0052 | 0.0076 | 0.0112 | 0.0148 | 76% |
| Sb–Sb | 2.923 | 1 | 0.0020 | 0.0027 | 0.0046 | 0.0066 | 0.0097 | 0.0128 | 76% |
| Sb–Sb | 2.923 | 1 | 0.0022 | 0.0031 | 0.0052 | 0.0076 | 0.0112 | 0.0148 | 77% |
| Sb–Sb | 2.923 | 1 | 0.0020 | 0.0027 | 0.0046 | 0.0066 | 0.0097 | 0.0128 | 76% |
| Sb–Sb | 2.923 | 1 | 0.0020 | 0.0028 | 0.0046 | 0.0066 | 0.0098 | 0.0130 | 76% |
| Sb–Sb | 2.923 | 1 | 0.0020 | 0.0027 | 0.0046 | 0.0066 | 0.0097 | 0.0128 | 76% |
| Sb–Sb | 2.924 | 1 | 0.0021 | 0.0028 | 0.0046 | 0.0067 | 0.0099 | 0.0131 | 76% |
| Sb–Sb | 2.924 | 1 | 0.0022 | 0.0030 | 0.0051 | 0.0074 | 0.0109 | 0.0145 | 76% |
| Sb–Sb | 2.924 | 1 | 0.0020 | 0.0028 | 0.0046 | 0.0066 | 0.0098 | 0.0130 | 76% |
| Sb–Sb | 2.924 | 1 | 0.0020 | 0.0027 | 0.0046 | 0.0066 | 0.0097 | 0.0128 | 76% |
| Sb–Sb | 2.925 | 1 | 0.0020 | 0.0027 | 0.0046 | 0.0066 | 0.0097 | 0.0128 | 76% |
| Sb–Sb | 2.925 | 1 | 0.0020 | 0.0027 | 0.0045 | 0.0066 | 0.0096 | 0.0128 | 76% |
| Sb–Sb | 2.925 | 1 | 0.0020 | 0.0027 | 0.0045 | 0.0065 | 0.0096 | 0.0127 | 76% |
| Sb–Sb | 2.927 | 1 | 0.0022 | 0.0030 | 0.0052 | 0.0075 | 0.0110 | 0.0146 | 76% |
| Sb–Sb | 2.927 | 1 | 0.0021 | 0.0028 | 0.0047 | 0.0067 | 0.0099 | 0.0131 | 76% |
| Sb–Sb | 2.930 | 1 | 0.0022 | 0.0031 | 0.0053 | 0.0077 | 0.0114 | 0.0151 | 75% |
| Sb–Sb | 2.945 | 1 | 0.0023 | 0.0033 | 0.0057 | 0.0083 | 0.0123 | 0.0163 | 74% |
| Sb–Sb | 2.979 | 1 | 0.0024 | 0.0036 | 0.0063 | 0.0092 | 0.0135 | 0.0180 | 66% |
| Sb–Sb | 3.002 | 1 | 0.0026 | 0.0041 | 0.0072 | 0.0105 | 0.0156 | 0.0208 | 62% |
| Sb–Sb | 3.010 | 1 | 0.0026 | 0.0042 | 0.0075 | 0.0110 | 0.0163 | 0.0216 | 62% |
| Sb–Sb | 3.018 | 1 | 0.0027 | 0.0044 | 0.0078 | 0.0115 | 0.0170 | 0.0226 | 60% |
| Sb–Sb | 3.161 | 1 | 0.0028 | 0.0049 | 0.0088 | 0.0129 | 0.0192 | 0.0255 | 57% |
| Sb–Sb | 3.200 | 1 | 0.0037 | 0.0080 | 0.0151 | 0.0223 | 0.0333 | 0.0443 | 36% |
| Sb–Sb | 3.201 | 1 | 0.0037 | 0.0081 | 0.0152 | 0.0226 | 0.0337 | 0.0449 | 35% |
| Sb–Sb | 3.205 | 1 | 0.0031 | 0.0060 | 0.0110 | 0.0162 | 0.0242 | 0.0321 | 45% |
| Sb–Sb | 3.208 | 1 | 0.0028 | 0.0051 | 0.0093 | 0.0136 | 0.0203 | 0.0270 | 54% |
| Sb–Sb | 3.213 | 1 | 0.0029 | 0.0052 | 0.0094 | 0.0138 | 0.0206 | 0.0273 | 54% |
| Sb–Sb | 3.213 | 1 | 0.0038 | 0.0084 | 0.0159 | 0.0236 | 0.0352 | 0.0469 | 33% |
| Sb–Sb | 3.221 | 1 | 0.0029 | 0.0052 | 0.0095 | 0.0140 | 0.0208 | 0.0276 | 53% |
| Sb–Sb | 3.312 | 1 | 0.0035 | 0.0074 | 0.0139 | 0.0206 | 0.0308 | 0.0409 | 40% |
| Sb–Sb | 3.357 | 1 | 0.0032 | 0.0062 | 0.0115 | 0.0169 | 0.0252 | 0.0335 | 39% |
| Sb–Sb | 3.361 | 1 | 0.0031 | 0.0060 | 0.0111 | 0.0164 | 0.0244 | 0.0325 | 40% |
| Sb–Sb | 3.365 | 1 | 0.0032 | 0.0062 | 0.0115 | 0.0170 | 0.0253 | 0.0336 | 39% |
| Sb–Sb | 3.366 | 1 | 0.0031 | 0.0061 | 0.0112 | 0.0166 | 0.0247 | 0.0328 | 39% |
| Sb–Sb | 3.366 | 1 | 0.0032 | 0.0062 | 0.0115 | 0.0170 | 0.0254 | 0.0337 | 39% |
| Sb–Sb | 3.371 | 1 | 0.0032 | 0.0063 | 0.0116 | 0.0171 | 0.0255 | 0.0339 | 39% |
| Sb–Sb | 3.372 | 1 | 0.0032 | 0.0063 | 0.0116 | 0.0172 | 0.0256 | 0.0340 | 38% |
| Sb–Sb | 3.377 | 1 | 0.0032 | 0.0064 | 0.0118 | 0.0175 | 0.0260 | 0.0346 | 36% |
| Sb–Sb | 3.377 | 1 | 0.0032 | 0.0063 | 0.0117 | 0.0173 | 0.0258 | 0.0343 | 38% |
| Sb–Sb | 3.388 | 1 | 0.0032 | 0.0065 | 0.0120 | 0.0177 | 0.0263 | 0.0350 | 35% |
| Sb–Sb | 3.392 | 1 | 0.0033 | 0.0068 | 0.0126 | 0.0186 | 0.0277 | 0.0368 | 33% |
| Sb–Sb | 3.394 | 1 | 0.0032 | 0.0066 | 0.0122 | 0.0180 | 0.0268 | 0.0357 | 34% |
| Sb–Sb | 3.395 | 1 | 0.0033 | 0.0069 | 0.0129 | 0.0190 | 0.0284 | 0.0378 | 33% |
| Sb–Sb | 3.396 | 1 | 0.0033 | 0.0067 | 0.0125 | 0.0185 | 0.0276 | 0.0368 | 33% |
| Sb–Sb | 3.401 | 1 | 0.0033 | 0.0069 | 0.0128 | 0.0189 | 0.0281 | 0.0374 | 33% |
| Sb–Sb | 3.403 | 1 | 0.0034 | 0.0074 | 0.0138 | 0.0204 | 0.0305 | 0.0405 | 36% |
| Sb–Sb | 3.407 | 1 | 0.0033 | 0.0069 | 0.0129 | 0.0191 | 0.0284 | 0.0378 | 32% |
| Sb–Sb | 3.409 | 1 | 0.0035 | 0.0075 | 0.0140 | 0.0207 | 0.0308 | 0.0410 | 35% |
| Sb–Sb | 3.424 | 1 | 0.0036 | 0.0081 | 0.0153 | 0.0226 | 0.0337 | 0.0449 | 33% |
| Sb–Sb | 3.433 | 1 | 0.0036 | 0.0082 | 0.0155 | 0.0229 | 0.0342 | 0.0455 | 32% |
| Tl–Sb | 3.276 | 1 | 0.0035 | 0.0085 | 0.0163 | 0.0242 | 0.0361 | 0.0481 | 49% |
| Tl–Sb | 3.366 | 1 | 0.0039 | 0.0104 | 0.0200 | 0.0298 | 0.0445 | 0.0593 | 44% |
| Tl–Sb | 3.384 | 1 | 0.0039 | 0.0106 | 0.0205 | 0.0305 | 0.0457 | 0.0608 | 42% |
| Tl–Sb | 3.418 | 1 | 0.0044 | 0.0124 | 0.0240 | 0.0358 | 0.0536 | 0.0714 | 30% |
| Tl–Sb | 3.428 | 1 | 0.0044 | 0.0124 | 0.0241 | 0.0359 | 0.0537 | 0.0715 | 31% |
| Tl–Sb | 3.431 | 1 | 0.0043 | 0.0125 | 0.0242 | 0.0361 | 0.0539 | 0.0719 | 33% |
| Tl–Sb | 3.435 | 1 | 0.0037 | 0.0097 | 0.0187 | 0.0278 | 0.0415 | 0.0553 | 35% |
| Tl–Sb | 3.439 | 1 | 0.0037 | 0.0100 | 0.0192 | 0.0286 | 0.0427 | 0.0569 | 36% |
| Tl–Sb | 3.480 | 1 | 0.0039 | 0.0105 | 0.0203 | 0.0302 | 0.0451 | 0.0601 | 28% |
| Tl–Sb | 3.482 | 1 | 0.0039 | 0.0104 | 0.0200 | 0.0299 | 0.0446 | 0.0594 | 32% |
| Tl–Sb | 3.522 | 1 | 0.0042 | 0.0121 | 0.0234 | 0.0349 | 0.0523 | 0.0696 | 27% |
| Tl–Sb | 3.536 | 1 | 0.0042 | 0.0120 | 0.0233 | 0.0347 | 0.0519 | 0.0692 | 25% |
| Tl–Sb | 3.560 | 1 | 0.0042 | 0.0120 | 0.0233 | 0.0347 | 0.0520 | 0.0692 | 26% |
| Tl–Sb | 3.561 | 1 | 0.0040 | 0.0113 | 0.0219 | 0.0327 | 0.0488 | 0.0650 | 26% |
| Tl–Sb | 3.562 | 1 | 0.0040 | 0.0110 | 0.0213 | 0.0317 | 0.0473 | 0.0631 | 25% |
| Tl–Sb | 3.574 | 1 | 0.0041 | 0.0115 | 0.0223 | 0.0332 | 0.0497 | 0.0662 | 25% |
| Tl–Sb | 3.603 | 1 | 0.0044 | 0.0131 | 0.0254 | 0.0379 | 0.0567 | 0.0755 | 23% |
| Tl–Sb | 3.631 | 1 | 0.0045 | 0.0133 | 0.0258 | 0.0384 | 0.0575 | 0.0766 | 20% |
| Tl–Sb | 3.634 | 1 | 0.0045 | 0.0134 | 0.0260 | 0.0387 | 0.0579 | 0.0772 | 20% |
| Tl–Sb | 3.653 | 1 | 0.0049 | 0.0153 | 0.0298 | 0.0444 | 0.0665 | 0.0886 | 18% |
| Bi–Sb | 2.980 | 1 | 0.0018 | 0.0027 | 0.0047 | 0.0069 | 0.0102 | 0.0135 | 76% |
| Bi–Sb | 2.995 | 1 | 0.0019 | 0.0029 | 0.0051 | 0.0075 | 0.0111 | 0.0148 | 74% |
| Bi–Sb | 2.995 | 1 | 0.0020 | 0.0030 | 0.0053 | 0.0077 | 0.0114 | 0.0151 | 78% |
| Bi–Sb | 2.999 | 1 | 0.0019 | 0.0030 | 0.0052 | 0.0076 | 0.0113 | 0.0150 | 74% |
| Bi–Sb | 3.001 | 1 | 0.0020 | 0.0030 | 0.0053 | 0.0078 | 0.0115 | 0.0153 | 74% |
| Bi–Sb | 3.007 | 1 | 0.0020 | 0.0031 | 0.0055 | 0.0080 | 0.0119 | 0.0158 | 72% |
| Bi–Sb | 3.008 | 1 | 0.0019 | 0.0030 | 0.0052 | 0.0076 | 0.0113 | 0.0150 | 75% |
| Bi–Sb | 3.008 | 1 | 0.0019 | 0.0030 | 0.0052 | 0.0077 | 0.0113 | 0.0150 | 74% |
| Bi–Sb | 3.011 | 1 | 0.0019 | 0.0030 | 0.0053 | 0.0077 | 0.0114 | 0.0151 | 72% |
| Bi–Sb | 3.014 | 1 | 0.0020 | 0.0031 | 0.0054 | 0.0078 | 0.0116 | 0.0154 | 72% |
| Bi–Sb | 3.017 | 1 | 0.0020 | 0.0032 | 0.0057 | 0.0083 | 0.0123 | 0.0163 | 75% |
| Bi–Sb | 3.255 | 1 | 0.0026 | 0.0051 | 0.0095 | 0.0141 | 0.0210 | 0.0279 | 52% |
| Bi–Sb | 3.282 | 1 | 0.0026 | 0.0053 | 0.0098 | 0.0144 | 0.0215 | 0.0286 | 50% |
| Bi–Sb | 3.285 | 1 | 0.0026 | 0.0052 | 0.0096 | 0.0142 | 0.0212 | 0.0282 | 49% |
| Bi–Sb | 3.287 | 1 | 0.0026 | 0.0052 | 0.0097 | 0.0143 | 0.0214 | 0.0284 | 48% |
| Bi–Sb | 3.294 | 1 | 0.0033 | 0.0079 | 0.0150 | 0.0223 | 0.0334 | 0.0444 | 36% |
| Bi–Sb | 3.297 | 1 | 0.0031 | 0.0071 | 0.0135 | 0.0200 | 0.0299 | 0.0398 | 40% |
| Bi–Sb | 3.304 | 1 | 0.0031 | 0.0073 | 0.0137 | 0.0204 | 0.0304 | 0.0405 | 38% |
| Bi–Sb | 3.310 | 1 | 0.0036 | 0.0090 | 0.0172 | 0.0256 | 0.0382 | 0.0509 | 32% |
| Bi–Sb | 3.325 | 1 | 0.0028 | 0.0059 | 0.0110 | 0.0163 | 0.0244 | 0.0324 | 46% |
| Bi–Sb | 3.329 | 1 | 0.0028 | 0.0059 | 0.0111 | 0.0165 | 0.0246 | 0.0327 | 46% |
| Bi–Sb | 3.332 | 1 | 0.0027 | 0.0058 | 0.0108 | 0.0160 | 0.0239 | 0.0318 | 45% |
| Bi–Sb | 3.333 | 1 | 0.0036 | 0.0091 | 0.0175 | 0.0260 | 0.0389 | 0.0518 | 30% |
| Bi–Sb | 3.438 | 1 | 0.0031 | 0.0073 | 0.0139 | 0.0206 | 0.0307 | 0.0409 | 39% |
| Tl–Tl | 3.147 | 1 | 0.0023 | 0.0053 | 0.0099 | 0.0147 | 0.0220 | 0.0293 | 72% |
| Tl–Tl | 3.151 | 1 | 0.0024 | 0.0055 | 0.0105 | 0.0156 | 0.0232 | 0.0309 | 72% |
| Tl–Tl | 3.152 | 1 | 0.0024 | 0.0054 | 0.0101 | 0.0150 | 0.0224 | 0.0299 | 72% |
| Tl–Tl | 3.154 | 1 | 0.0024 | 0.0054 | 0.0101 | 0.0150 | 0.0225 | 0.0299 | 72% |
| Tl–Tl | 3.158 | 1 | 0.0024 | 0.0054 | 0.0103 | 0.0153 | 0.0228 | 0.0303 | 71% |
| Tl–Tl | 3.160 | 1 | 0.0024 | 0.0057 | 0.0107 | 0.0159 | 0.0238 | 0.0317 | 71% |
| Tl–Tl | 3.164 | 1 | 0.0024 | 0.0057 | 0.0108 | 0.0160 | 0.0239 | 0.0318 | 71% |
| Tl–Tl | 3.172 | 1 | 0.0025 | 0.0058 | 0.0110 | 0.0163 | 0.0243 | 0.0324 | 70% |
| Tl–Tl | 3.338 | 1 | 0.0033 | 0.0092 | 0.0178 | 0.0265 | 0.0397 | 0.0529 | 63% |
| Tl–Tl | 3.354 | 1 | 0.0034 | 0.0096 | 0.0186 | 0.0277 | 0.0415 | 0.0552 | 61% |
| Tl–Tl | 3.378 | 1 | 0.0035 | 0.0102 | 0.0199 | 0.0297 | 0.0444 | 0.0592 | 58% |
| Tl–Tl | 3.387 | 1 | 0.0036 | 0.0103 | 0.0201 | 0.0300 | 0.0449 | 0.0598 | 60% |
| Tl–Tl | 3.414 | 1 | 0.0038 | 0.0118 | 0.0230 | 0.0343 | 0.0513 | 0.0683 | 51% |
| Tl–Tl | 3.418 | 1 | 0.0038 | 0.0116 | 0.0226 | 0.0337 | 0.0504 | 0.0672 | 52% |
| Tl–Tl | 3.461 | 1 | 0.0040 | 0.0125 | 0.0245 | 0.0365 | 0.0547 | 0.0729 | 52% |
| Tl–Tl | 3.486 | 1 | 0.0041 | 0.0131 | 0.0256 | 0.0382 | 0.0571 | 0.0761 | 47% |
| Tl–Tl | 3.492 | 1 | 0.0042 | 0.0134 | 0.0262 | 0.0391 | 0.0586 | 0.0781 | 48% |
| Tl–Tl | 3.523 | 1 | 0.0043 | 0.0138 | 0.0270 | 0.0403 | 0.0603 | 0.0804 | 46% |
| Tl–Tl | 3.530 | 1 | 0.0045 | 0.0150 | 0.0293 | 0.0438 | 0.0657 | 0.0875 | 36% |
| Tl–Tl | 3.574 | 1 | 0.0048 | 0.0164 | 0.0321 | 0.0480 | 0.0719 | 0.0958 | 32% |
| Tl–Tl | 3.619 | 1 | 0.0046 | 0.0155 | 0.0305 | 0.0455 | 0.0682 | 0.0909 | 36% |
| Tl–Tl | 3.697 | 1 | 0.0051 | 0.0179 | 0.0353 | 0.0528 | 0.0790 | 0.1053 | 26% |
| Tl–Tl | 3.783 | 1 | 0.0055 | 0.0196 | 0.0387 | 0.0578 | 0.0866 | 0.1155 | 22% |
| Tl–Tl | 3.783 | 1 | 0.0055 | 0.0198 | 0.0391 | 0.0585 | 0.0876 | 0.1167 | 24% |
| Tl–Bi | 3.346 | 1 | 0.0029 | 0.0076 | 0.0147 | 0.0219 | 0.0327 | 0.0435 | 51% |
| Tl–Bi | 3.382 | 1 | 0.0031 | 0.0084 | 0.0162 | 0.0241 | 0.0360 | 0.0480 | 46% |
| Tl–Bi | 3.400 | 1 | 0.0034 | 0.0096 | 0.0186 | 0.0277 | 0.0414 | 0.0552 | 45% |
| Tl–Bi | 3.406 | 1 | 0.0031 | 0.0084 | 0.0162 | 0.0242 | 0.0362 | 0.0482 | 48% |
| Tl–Bi | 3.407 | 1 | 0.0032 | 0.0089 | 0.0172 | 0.0256 | 0.0383 | 0.0510 | 46% |
| Tl–Bi | 3.434 | 1 | 0.0034 | 0.0095 | 0.0185 | 0.0275 | 0.0412 | 0.0549 | 41% |
| Tl–Bi | 3.446 | 1 | 0.0034 | 0.0098 | 0.0189 | 0.0283 | 0.0423 | 0.0563 | 47% |
| Tl–Bi | 3.447 | 1 | 0.0036 | 0.0103 | 0.0201 | 0.0299 | 0.0448 | 0.0597 | 39% |
| Tl–Bi | 3.454 | 1 | 0.0036 | 0.0104 | 0.0201 | 0.0300 | 0.0450 | 0.0599 | 40% |
| Tl–Bi | 3.463 | 1 | 0.0035 | 0.0100 | 0.0194 | 0.0290 | 0.0434 | 0.0578 | 46% |
| Tl–Bi | 3.521 | 1 | 0.0033 | 0.0092 | 0.0179 | 0.0266 | 0.0398 | 0.0531 | 38% |
| Tl–Bi | 3.540 | 1 | 0.0034 | 0.0097 | 0.0188 | 0.0280 | 0.0419 | 0.0558 | 34% |
| Tl–Bi | 3.782 | 1 | 0.0042 | 0.0134 | 0.0263 | 0.0393 | 0.0589 | 0.0784 | 12% |
| Tl–Bi | 3.840 | 1 | 0.0046 | 0.0153 | 0.0299 | 0.0447 | 0.0670 | 0.0893 | 9% |
| Tl–Bi | 3.860 | 1 | 0.0043 | 0.0142 | 0.0279 | 0.0416 | 0.0623 | 0.0831 | 8% |
| Tl–Bi | 3.872 | 1 | 0.0045 | 0.0152 | 0.0298 | 0.0445 | 0.0667 | 0.0889 | 8% |
| Tl–Bi | 3.879 | 1 | 0.0046 | 0.0157 | 0.0309 | 0.0461 | 0.0691 | 0.0921 | 8% |
| Tl–Bi | 3.895 | 1 | 0.0046 | 0.0154 | 0.0302 | 0.0452 | 0.0677 | 0.0902 | 6% |
| Tl–Bi | 3.916 | 1 | 0.0048 | 0.0164 | 0.0323 | 0.0482 | 0.0722 | 0.0963 | 7% |
| Tl–Bi | 3.941 | 1 | 0.0043 | 0.0142 | 0.0278 | 0.0416 | 0.0623 | 0.0830 | 10% |
| Tl–Bi | 3.945 | 1 | 0.0043 | 0.0142 | 0.0278 | 0.0416 | 0.0623 | 0.0830 | 8% |
| Tl–Bi | 4.099 | 1 | 0.0044 | 0.0147 | 0.0288 | 0.0431 | 0.0645 | 0.0860 | 6% |
| Tl–Bi | 4.169 | 1 | 0.0047 | 0.0160 | 0.0314 | 0.0469 | 0.0703 | 0.0937 | 9% |
| Tl–Bi | 4.216 | 1 | 0.0045 | 0.0151 | 0.0296 | 0.0442 | 0.0662 | 0.0882 | 4% |
| Bi–Bi | 3.065 | 1 | 0.0016 | 0.0027 | 0.0049 | 0.0072 | 0.0108 | 0.0143 | 75% |
| Bi–Bi | 3.357 | 1 | 0.0023 | 0.0051 | 0.0097 | 0.0144 | 0.0215 | 0.0286 | 51% |
| Bi–Bi | 3.379 | 1 | 0.0023 | 0.0052 | 0.0099 | 0.0147 | 0.0220 | 0.0292 | 49% |

Where a shell is narrow, a measurement sees its thermal σ² and the static variance of its lengths added together. By kind, and split at any gap of over 0.2 Å, these are:

| Pair | Contacts in the primitive cell | Mean length (Å) | Static variance (Å²) | Thermal σ² at 20 K (Å²) | At 300 K | Range of lengths (Å) | Range of σ² at 300 K |
| --- | --- | --- | --- | --- | --- | --- | --- |
| Sb–Sb | 61 | 3.122 | 0.0448 | 0.0027 | 0.0125 | 2.888 to 3.433 | 0.0064 to 0.0236 |
| Tl–Sb | 20 | 3.499 | 0.0097 | 0.0041 | 0.0335 | 3.276 to 3.653 | 0.0242 to 0.0444 |
| Bi–Sb from 2.98 Å | 11 | 3.003 | 0.0001 | 0.0019 | 0.0077 | 2.980 to 3.017 | 0.0069 to 0.0083 |
| Bi–Sb from 3.25 Å | 13 | 3.313 | 0.0018 | 0.0030 | 0.0185 | 3.255 to 3.438 | 0.0141 to 0.0260 |
| Tl–Tl | 24 | 3.396 | 0.0412 | 0.0036 | 0.0319 | 3.147 to 3.783 | 0.0147 to 0.0585 |
| Tl–Bi from 3.35 Å | 12 | 3.437 | 0.0028 | 0.0033 | 0.0269 | 3.346 to 3.540 | 0.0219 to 0.0300 |
| Tl–Bi from 3.78 Å | 12 | 3.951 | 0.0171 | 0.0045 | 0.0439 | 3.782 to 4.216 | 0.0393 to 0.0482 |
| Bi–Bi from 3.06 Å | 1 | 3.065 | 0.0000 | 0.0016 | 0.0072 | 3.065 to 3.065 | 0.0072 to 0.0072 |
| Bi–Bi from 3.36 Å | 2 | 3.368 | 0.0001 | 0.0023 | 0.0146 | 3.357 to 3.379 | 0.0144 to 0.0147 |

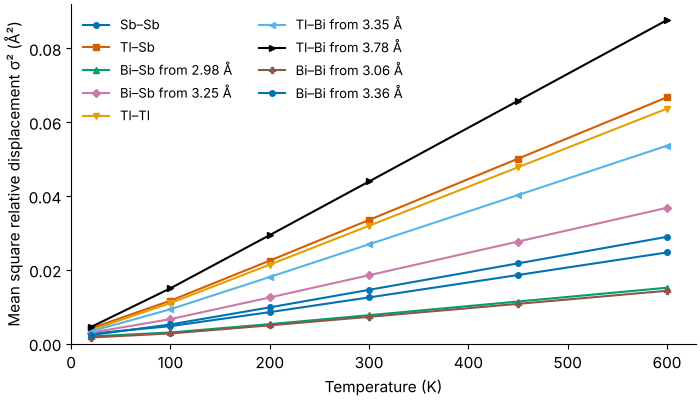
The mean σ² of each kind of near contact in F1-1. A stiff bond has a small value that rises slowly.

#### Pair distribution

Every pair within 13.5 Å adds a Gaussian of variance σ² at its distance. With ρᵢⱼ(r) the pairs of two elements per Å and per atom, each counted from both of its atoms, ρ the atoms per Å³ and w an element's weight, G(r) = Σ wᵢ·wⱼ·ρᵢⱼ(r)/(⟨w⟩²·r) − 4πr·ρ. Here ρ = 1/29.963. For X-rays w is taken as the atomic number, and for neutrons it is the natural element's scattering length in pymatgen's table. At 300 K, in 1/Å²:

| r (Å) | X-rays | neutrons |
| --- | --- | --- |
| 1.20 | −0.50 | −0.50 |
| 1.30 | −0.55 | −0.55 |
| 1.40 | −0.59 | −0.59 |
| 1.50 | −0.63 | −0.63 |
| 1.60 | −0.67 | −0.67 |
| 1.70 | −0.71 | −0.71 |
| 1.80 | −0.75 | −0.75 |
| 1.90 | −0.80 | −0.80 |
| 2.00 | −0.84 | −0.84 |
| 2.10 | −0.88 | −0.88 |
| 2.20 | −0.92 | −0.92 |
| 2.30 | −0.96 | −0.96 |
| 2.40 | −1.01 | −1.01 |
| 2.50 | −1.05 | −1.05 |
| 2.60 | −1.09 | −1.09 |
| 2.70 | −1.07 | −1.07 |
| 2.80 | −0.46 | −0.45 |
| 2.90 | 1.08 | 1.11 |
| 3.00 | 1.48 | 1.48 |
| 3.10 | 1.07 | 1.06 |
| 3.20 | 1.40 | 1.39 |
| 3.30 | 1.97 | 1.96 |
| 3.40 | 1.98 | 1.96 |
| 3.50 | 1.31 | 1.30 |
| 3.60 | 0.49 | 0.48 |
| 3.70 | −0.11 | −0.11 |
| 3.80 | −0.43 | −0.44 |
| 3.90 | −0.58 | −0.59 |
| 4.00 | −0.59 | −0.60 |
| 4.10 | −0.30 | −0.31 |
| 4.20 | 0.45 | 0.46 |
| 4.30 | 1.36 | 1.37 |
| 4.40 | 1.70 | 1.71 |
| 4.50 | 1.17 | 1.17 |
| 4.60 | 0.12 | 0.12 |
| 4.70 | −0.86 | −0.86 |
| 4.80 | −1.42 | −1.42 |
| 4.90 | −1.53 | −1.54 |
| 5.00 | −1.29 | −1.30 |
| 5.10 | −0.81 | −0.80 |
| 5.20 | −0.26 | −0.26 |
| 5.30 | 0.06 | 0.07 |
| 5.40 | 0.05 | 0.05 |
| 5.50 | −0.17 | −0.18 |
| 5.60 | −0.45 | −0.45 |
| 5.70 | −0.65 | −0.66 |
| 5.80 | −0.74 | −0.75 |
| 5.90 | −0.69 | −0.70 |
| 6.00 | −0.43 | −0.43 |
| 6.10 | 0.14 | 0.14 |
| 6.20 | 0.77 | 0.77 |
| 6.30 | 0.91 | 0.91 |
| 6.40 | 0.42 | 0.41 |
| 6.50 | −0.03 | −0.03 |
| 6.60 | 0.19 | 0.19 |
| 6.70 | 0.94 | 0.94 |
| 6.80 | 1.51 | 1.51 |
| 6.90 | 1.35 | 1.34 |
| 7.00 | 0.61 | 0.60 |
| 7.10 | −0.12 | −0.14 |
| 7.20 | −0.40 | −0.42 |
| 7.30 | −0.12 | −0.13 |
| 7.40 | 0.51 | 0.51 |
| 7.50 | 1.07 | 1.09 |
| 7.60 | 1.20 | 1.22 |
| 7.70 | 0.85 | 0.86 |
| 7.80 | 0.25 | 0.27 |
| 7.90 | −0.38 | −0.37 |
| 8.00 | −1.00 | −0.99 |

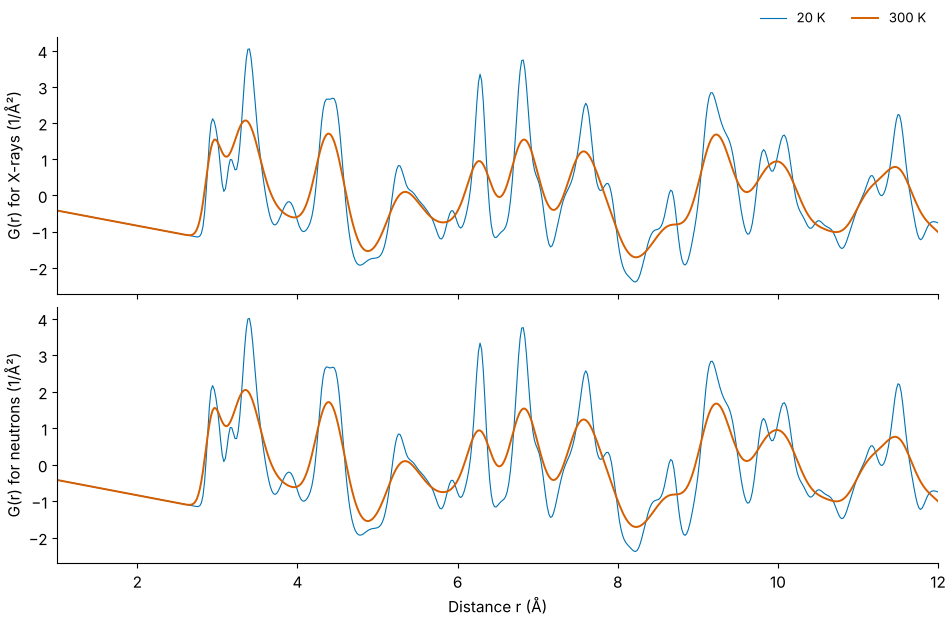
The reduced pair distribution function of F1-1 at 20 and 300 K, weighted for X-rays and for neutrons. The peaks' widths come from harmonic vibration alone, with no instrument's blur.

#### Kinetic energies and isotopes

An atom's kinetic energy K is half of its share of every mode's energy, and its mean force constant is its mass times its mean square angular frequency. K exceeds the classical 3kT/2 by an amount that, when hot, goes as the force constant over the mass, so among one element's sites the stiffest draws the heavy isotopes most. Modes too soft to count elsewhere are given their classical energy here. For a nominal isotope one unit heavier than the element's mean mass m, whether or not it has one, ln β = (K/kT − 3/2)/(m + 1), to first order in the mass. For the first site below at 300 K that is (39.568/25.852 − 1.5)/(121.76 + 1) = 0.25×10⁻³. Between two phases at equilibrium the difference of their 1000 ln β is the vibrational part of the fractionation, per thousand. In the heaviest elements the nucleus's size matters more.

| Element | Atoms | Nearest neighbour (Å) | K at 20 K (meV) | K at 300 K | K at 600 K | Force constant (N/m) | 1000 ln β at 300 K | At 600 K |
| --- | --- | --- | --- | --- | --- | --- | --- | --- |
| Sb | 1 | 2.923 | 9.076 | 39.568 | 77.953 | 77 | 0.25 | 0.06 |
| Sb | 1 | 2.916 | 8.971 | 39.553 | 77.945 | 75 | 0.24 | 0.06 |
| Sb | 1 | 2.923 | 8.939 | 39.535 | 77.936 | 73 | 0.24 | 0.06 |
| Sb | 1 | 2.890 | 9.052 | 39.570 | 77.954 | 77 | 0.25 | 0.06 |
| Sb | 1 | 2.921 | 9.365 | 39.627 | 77.982 | 82 | 0.27 | 0.07 |
| Sb | 1 | 2.924 | 9.319 | 39.618 | 77.978 | 82 | 0.26 | 0.07 |
| Sb | 1 | 2.896 | 9.085 | 39.570 | 77.954 | 77 | 0.25 | 0.06 |
| Sb | 1 | 2.923 | 9.390 | 39.633 | 77.986 | 83 | 0.27 | 0.07 |
| Sb | 1 | 2.918 | 9.344 | 39.625 | 77.982 | 82 | 0.27 | 0.07 |
| Sb | 1 | 2.888 | 8.309 | 39.464 | 77.900 | 67 | 0.22 | 0.05 |
| Sb | 1 | 2.923 | 9.121 | 39.577 | 77.957 | 78 | 0.25 | 0.06 |
| Sb | 1 | 2.922 | 9.075 | 39.569 | 77.953 | 77 | 0.25 | 0.06 |
| Sb | 1 | 2.925 | 9.054 | 39.564 | 77.951 | 76 | 0.25 | 0.06 |
| Sb | 1 | 2.918 | 8.976 | 39.553 | 77.945 | 75 | 0.24 | 0.06 |
| Sb | 1 | 2.897 | 9.006 | 39.556 | 77.947 | 76 | 0.25 | 0.06 |
| Sb | 1 | 2.888 | 8.905 | 39.543 | 77.940 | 74 | 0.24 | 0.06 |
| Sb | 1 | 2.922 | 9.364 | 39.627 | 77.983 | 82 | 0.27 | 0.07 |
| Sb | 1 | 2.923 | 9.320 | 39.620 | 77.979 | 82 | 0.27 | 0.07 |
| Sb | 1 | 2.923 | 9.032 | 39.547 | 77.942 | 75 | 0.24 | 0.06 |
| Sb | 1 | 2.895 | 9.131 | 39.578 | 77.958 | 78 | 0.25 | 0.06 |
| Sb | 1 | 2.923 | 9.329 | 39.617 | 77.977 | 81 | 0.26 | 0.07 |
| Sb | 1 | 2.916 | 9.273 | 39.605 | 77.971 | 80 | 0.26 | 0.07 |
| Sb | 1 | 2.897 | 8.166 | 39.419 | 77.878 | 62 | 0.20 | 0.05 |
| Sb | 1 | 2.890 | 8.352 | 39.470 | 77.904 | 67 | 0.22 | 0.05 |
| Sb | 1 | 2.921 | 9.082 | 39.570 | 77.954 | 77 | 0.25 | 0.06 |
| Sb | 1 | 2.923 | 9.093 | 39.571 | 77.954 | 77 | 0.25 | 0.06 |
| Tl | 1 | 3.147 | 4.998 | 38.995 | 77.665 | 35 | 0.04 | 0.01 |
| Tl | 1 | 3.160 | 5.066 | 39.000 | 77.667 | 36 | 0.04 | 0.01 |
| Tl | 1 | 3.152 | 4.941 | 38.989 | 77.662 | 34 | 0.04 | 0.01 |
| Tl | 1 | 3.151 | 5.031 | 38.998 | 77.666 | 36 | 0.04 | 0.01 |
| Tl | 1 | 3.154 | 4.988 | 38.994 | 77.664 | 35 | 0.04 | 0.01 |
| Tl | 1 | 3.151 | 5.128 | 39.005 | 77.670 | 37 | 0.04 | 0.01 |
| Tl | 1 | 3.147 | 4.959 | 38.991 | 77.663 | 35 | 0.04 | 0.01 |
| Tl | 1 | 3.164 | 4.937 | 38.987 | 77.661 | 34 | 0.04 | 0.01 |
| Bi | 1 | 3.008 | 6.236 | 39.145 | 77.740 | 61 | 0.07 | 0.02 |
| Bi | 1 | 3.001 | 6.767 | 39.215 | 77.775 | 73 | 0.08 | 0.02 |
| Bi | 1 | 2.995 | 6.252 | 39.150 | 77.742 | 62 | 0.07 | 0.02 |
| Bi | 1 | 2.999 | 6.238 | 39.146 | 77.740 | 61 | 0.07 | 0.02 |
| Bi | 1 | 3.008 | 6.185 | 39.141 | 77.738 | 60 | 0.07 | 0.02 |
| Bi | 1 | 2.980 | 6.215 | 39.149 | 77.742 | 62 | 0.07 | 0.02 |

### Limits

As a test, six supercells were drawn from the harmonic phonons' own distribution of displacements, with zero-point motion. This is the rms force that the harmonic constants miss in them, as a share of the whole, at the first of 100, 300 and 600 K where it passes 40%. A large share need not shift an element's mean frequency much.

| T (K) | All atoms of F1-1 | Sb | Tl | Bi |
| --- | --- | --- | --- | --- |
| 300 | 33% | 30% | 44% | 34% |

The motion is harmonic, so the peaks are symmetric. These values have no error bar of their own. For Tl in F1-1 44% of the rms force isn't harmonic at 300 K, so that element's motion is rough from there. The Tl–Sb shell has no clear end, as the next distance after 3.653 Å is 3.811 Å.

## Optical properties of Tl4Bi3Sb13 in polymorph F1-1

It is one ordered structure, in space group P1.

#### Set-up

The cell has 40 atoms, and these vectors in Å, which fix the axes x, y and z and all fractional coordinates: a₁ = (8.7369, 0.0088, 0.0043); a₂ = (0.0304, 9.2734, 0.0144); a₃ = (0.1120, 0.8231, 15.4390). The ground state is that of r²SCAN+rVV10 in VASP, at 600 eV on a 4×4×2 mesh, with 612 valence electrons.

```
       N       E                     dE             d eps       ncg     rms          rms(c)
DAV:   1    -0.142566038063E+04   -0.14257E+04   -0.10029E+01 21176   0.236E+01    0.160E+00
DAV:   2    -0.142578303912E+04   -0.12266E+00   -0.15278E+00 24360   0.188E+01    0.964E-01
DAV:   3    -0.142581980473E+04   -0.36766E-01   -0.24739E-01 27312   0.544E+00    0.694E-01
DAV:   4    -0.142583732495E+04   -0.17520E-01   -0.74393E-02 27376   0.264E+00    0.399E-01
DAV:   5    -0.142584124282E+04   -0.39179E-02   -0.17950E-02 25824   0.215E+00    0.174E-01
DAV:   6    -0.142584176714E+04   -0.52432E-03   -0.50496E-03 26856   0.976E-01    0.715E-02
DAV:   7    -0.142584180566E+04   -0.38522E-04   -0.13317E-03 24992   0.312E-01    0.412E-02
DAV:   8    -0.142584178162E+04    0.24035E-04   -0.29870E-04 17232   0.202E-01    0.157E-02
DAV:   9    -0.142584181471E+04   -0.33081E-04   -0.65062E-05 11808   0.146E-01    0.694E-03
DAV:  10    -0.142584181473E+04   -0.26383E-07   -0.14882E-05  9376   0.832E-02
   1 F= -.14258418E+04 E0= -.14258216E+04  d E =-.404742E-01
```

Its density was then held while many empty bands were found on other meshes. ε₂ is the sum of the squared dipoles of all the vertical transitions at each energy, broadened by Gaussians of 0.2 eV, and ε₁ follows from it by the Kramers–Kronig relation. This treats electrons and holes as independent, so it has no excitons, no local fields and no transitions that need a phonon. These are the optical run's main settings.

```
ENCUT = 600
NBANDS = 651
ISMEAR = 0
SIGMA = 0.2
METAGGA = R2SCAN
LUSE_VDW = True
BPARAM = 11.95
CPARAM = 0.0093
ICHARG = 11
LOPTICS = True
OMEGAMAX = 120
NEDOS = 12001
CSHIFT = 0.01
```

#### Convergence

Bands cross the Fermi level, so there is no gap, and the free electrons screen light with a plasma energy ωp, which their velocities at the Fermi level set. The run has no spin. Magnetic order or a larger cell, which it doesn't allow, could open a gap. A run is complete up to its top band's lowest level, measured from the Fermi level, and VASP rounds the number of bands up to suit its processors.

On the 2×2×2 mesh VASP gives this tensor of ωp², in eV²:

```
 plasma frequency squared (from intraband transitions)
       0.000      -0.000      -0.000
      -0.000       0.000      -0.000
      -0.000      -0.000       0.000
```

On the 3×2×2 mesh VASP gives this tensor of ωp², in eV²:

```
 plasma frequency squared (from intraband transitions)
       2.881       0.400      -0.087
       0.400       0.542       0.420
      -0.087       0.420       1.629
```

On the 3×3×2 mesh VASP gives this tensor of ωp², in eV²:

```
 plasma frequency squared (from intraband transitions)
       7.358      -0.574      -2.614
      -0.574       7.621       0.718
      -2.614       0.718       5.775
```

| Mesh | Distinct points | Bands | Complete to (eV) | ωp² along x (eV²) | Along y | Along z |
| --- | --- | --- | --- | --- | --- | --- |
| 2×2×2 | 8 | 656 | 20.89 | 0.00 | 0.00 | 0.00 |
| 3×2×2 | 8 | 656 | 20.94 | 2.88 | 0.54 | 1.63 |
| 3×3×2 | 10 | 656 | 20.89 | 7.36 | 7.62 | 5.78 |

A metal's sums are rough, so the meshes are averaged. Symmetry cancels the velocity at every point of the 2×2×2 mesh, so its ωp² is left out of the mean, and it takes the others'. The free electrons add −ωp² / (ω (ω + iγ)) to the tensor, with an assumed damping γ of 0.1 eV. VASP's mean ωp² is 4.301 eV², whose root is 2.07 eV.

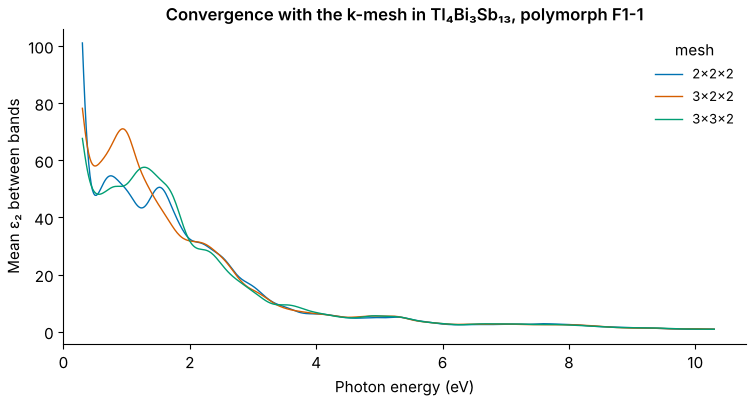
The mean ε₂ of transitions between bands on each k-mesh, as calculated, with no shift and no further smoothing.

#### The spectrum

 These are rows of VASP's imaginary part, every 0.1 eV and then every 0.5, on the 3×3×2 mesh, which has only the transitions between bands.

```
  frequency dependent IMAGINARY DIELECTRIC FUNCTION (independent particle, no local field effects) density-density
     E(ev)      X         Y         Z
    0.100000   68.206291   51.122649   51.672855
    0.200000   91.607322   62.901758   77.871737
    0.300000   73.520989   49.838677   79.623562
    0.400000   47.054716   41.994398   73.782706
    0.500000   31.539231   44.617423   69.917775
    0.600000   28.086198   46.933143   69.797959
    0.700000   32.239049   42.343282   74.246348
    0.800000   38.099211   35.114876   79.101281
    0.900000   43.287961   32.732087   76.595174
    1.000000   50.814217   37.762760   66.296760
    1.100000   61.113970   46.146269   55.511590
    1.200000   68.284816   51.482335   50.833533
    1.300000   67.948250   52.376339   52.280298
    1.400000   62.267040   51.997336   54.363102
    1.500000   55.985038   52.499345   53.552273
    1.600000   51.793611   53.703485   50.331291
    1.700000   48.792956   53.463986   44.731864
    1.800000   44.633399   49.590393   36.561217
    1.900000   39.236472   43.167654   28.277402
    2.000000   34.586328   37.665482   22.909370
    2.100000   31.730606   35.352140   20.953677
    2.200000   30.180147   35.429104   20.714923
    2.300000   28.679576   35.216919   20.503986
    2.400000   25.824764   33.126190   20.012948
    2.500000   21.764395   29.620575   19.607938
    2.600000   18.340905   25.776142   19.087028
    2.700000   16.487463   22.504836   17.979308
    2.800000   15.427364   20.248221   16.206774
    2.900000   14.415633   18.665883   14.030046
    3.000000   13.274395   17.053880   11.996876
    3.100000   11.754996   14.921555   10.691390
    3.200000    9.880590   12.537257   10.247598
    3.300000    8.356146   10.797355   10.290274
    3.400000    7.876483   10.113294   10.289468
    3.500000    8.357379    9.912419    9.942434
    3.600000    8.964296    9.483496    9.274474
    3.700000    8.871838    8.747766    8.513585
    3.800000    8.027281    7.909758    7.939808
    3.900000    6.993239    7.057876    7.711090
    4.000000    6.201944    6.264690    7.662995
    4.100000    5.701569    5.643590    7.421660
    4.200000    5.346110    5.257060    6.856632
    4.300000    5.054563    5.045873    6.126436
    4.400000    4.918299    4.900085    5.414708
    4.500000    4.945729    4.788970    4.920930
    4.600000    4.965823    4.763121    4.864769
    4.700000    4.956830    4.862586    5.300688
    4.800000    5.086375    5.065602    5.892200
    4.900000    5.326904    5.253662    6.085945
    5.000000    5.498435    5.289996    5.783201
    5.100000    5.629053    5.184737    5.394535
    5.200000    5.831725    5.032376    5.122806
    5.300000    5.921551    4.845100    4.818064
    5.400000    5.551726    4.565380    4.440749
    5.500000    4.790406    4.143919    4.114944
    5.600000    4.073706    3.647649    3.860286
    5.700000    3.621732    3.235393    3.608988
    5.800000    3.345489    2.988956    3.340694
    5.900000    3.111284    2.884371    3.064873
    6.000000    2.843025    2.839492    2.804615
    6.100000    2.540182    2.745464    2.627486
    6.200000    2.301983    2.568948    2.592959
    6.300000    2.221935    2.428537    2.681564
    6.400000    2.265926    2.451689    2.836469
    6.500000    2.331833    2.600407    3.000012
    6.600000    2.374398    2.759132    3.071584
    6.700000    2.396473    2.892001    2.967481
    6.800000    2.394087    3.020468    2.750917
    6.900000    2.383644    3.167528    2.566206
    7.000000    2.391315    3.321964    2.469328
    7.100000    2.394680    3.390794    2.436999
    7.200000    2.358092    3.309993    2.428236
    7.300000    2.308989    3.153120    2.390141
    7.400000    2.314596    3.015959    2.311648
    7.500000    2.403486    2.920920    2.234445
    7.600000    2.544772    2.837553    2.186416
    7.700000    2.667355    2.723291    2.192715
    7.800000    2.669609    2.574240    2.280439
    7.900000    2.503363    2.431969    2.397798
    8.000000    2.267803    2.326845    2.456273
    8.100000    2.079276    2.243005    2.427791
    8.200000    1.942557    2.157928    2.312718
    8.300000    1.837501    2.071792    2.131890
    8.400000    1.739817    1.970847    1.936531
    8.500000    1.610221    1.836004    1.766160
    8.600000    1.477296    1.695931    1.635133
    8.700000    1.401290    1.590569    1.544093
    8.800000    1.366930    1.522137    1.494772
    8.900000    1.315071    1.479013    1.479741
    9.000000    1.238882    1.453607    1.476267
    9.100000    1.183040    1.440423    1.474785
    9.200000    1.169319    1.435590    1.472779
    9.300000    1.164109    1.416781    1.447602
    9.400000    1.117895    1.354506    1.376201
    9.500000    1.026774    1.253003    1.271607
    9.600000    0.929308    1.143165    1.177221
    9.700000    0.855101    1.053969    1.122746
    9.800000    0.806745    0.997712    1.097918
    9.900000    0.772463    0.964153    1.079076
   10.000000    0.746162    0.935453    1.061337
   10.100000    0.730638    0.899736    1.044192
   10.200000    0.729261    0.859884    1.016438
   10.300000    0.748232    0.836483    0.969914
   10.500000    0.809422    0.843058    0.845610
   11.000000    0.733046    0.774680    0.747495
   11.500000    0.464717    0.551100    0.693561
   12.000000    0.559759    0.590390    0.681159
   12.500000    0.658248    0.708965    0.689921
   13.000000    0.626544    0.629159    0.712728
   13.500000    0.496691    0.502847    0.547987
   14.000000    0.423470    0.475865    0.523080
   14.500000    0.475014    0.470609    0.485516
   15.000000    0.448385    0.446023    0.472300
   15.500000    0.371695    0.369668    0.368550
   16.000000    0.401609    0.379261    0.319887
   16.500000    0.366260    0.377596    0.363533
   17.000000    0.294410    0.339463    0.306157
   17.500000    0.230302    0.235139    0.235487
   18.000000    0.205909    0.201058    0.206058
   18.500000    0.208401    0.221405    0.232284
   19.000000    0.175454    0.205454    0.229725
   19.500000    0.145471    0.157780    0.184987
   20.000000    0.137930    0.155720    0.186687
   20.500000    0.136182    0.128929    0.153479
```

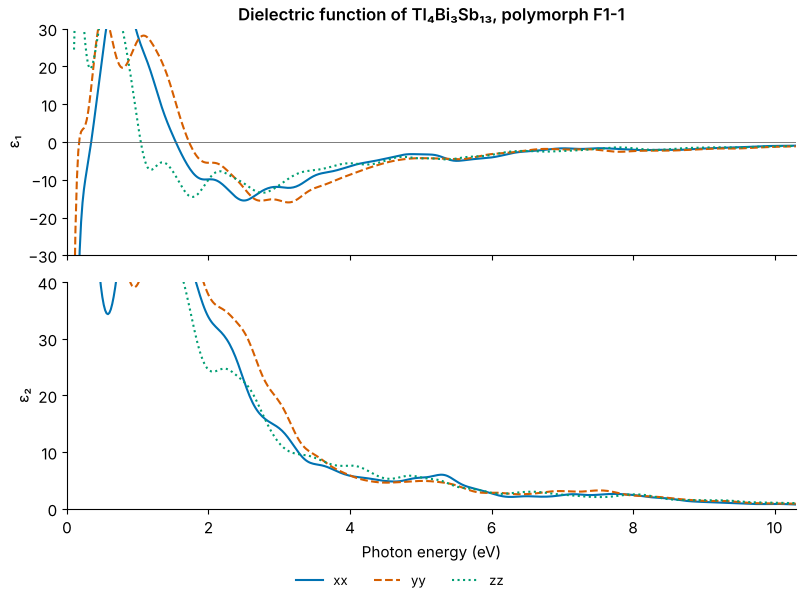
The real (top) and imaginary (bottom) diagonal parts of the dielectric tensor from independent transitions in r²SCAN+rVV10, with the free electrons' term. It is drawn from 0.1 eV, with the scales cut.

The table gives the tensor that results, in the axes above, each value as a mean over 0.02 eV. The complex index is n + ik = √ε, the absorption coefficient is α = 4πk/λ, and the reflectance face on is |(√ε − 1)/(√ε + 1)|². In the table n, k and α are those of the mean of the tensor's diagonal, and R is the mean over its three principal polarisations.

| Energy (eV) | ε₁ xx | ε₁ yy | ε₁ zz | ε₂ xx | ε₂ yy | ε₂ zz | n | k | α (1/µm) | R (%) |
| --- | --- | --- | --- | --- | --- | --- | --- | --- | --- | --- |
| 0.2 | -21.17 | 2.73 | 40.48 | 135.94 | 142.19 | 177.76 | 8.930 | 8.509 | 17.25 | 79.4 |
| 0.3 | -5.23 | 8.02 | 20.44 | 82.59 | 85.40 | 121.98 | 7.236 | 6.679 | 20.31 | 74.3 |
| 0.4 | 8.03 | 24.30 | 23.95 | 51.82 | 58.99 | 83.84 | 6.569 | 4.939 | 20.02 | 67.7 |
| 0.5 | 22.65 | 33.97 | 34.87 | 37.38 | 56.79 | 70.22 | 6.826 | 4.013 | 20.34 | 64.2 |
| 0.6 | 35.55 | 30.21 | 39.67 | 34.58 | 58.96 | 70.73 | 7.078 | 3.868 | 23.52 | 64.3 |
| 0.7 | 43.48 | 22.34 | 36.69 | 40.65 | 54.35 | 75.26 | 7.086 | 4.005 | 28.41 | 65.2 |
| 0.8 | 42.91 | 19.67 | 28.51 | 50.27 | 45.63 | 78.60 | 6.927 | 4.198 | 34.04 | 65.4 |
| 0.9 | 35.69 | 22.77 | 17.60 | 56.31 | 39.81 | 79.26 | 6.674 | 4.380 | 39.95 | 65.3 |
| 1.0 | 28.20 | 26.87 | 5.03 | 57.19 | 39.65 | 75.63 | 6.361 | 4.519 | 45.80 | 65.7 |
| 1.1 | 22.96 | 28.12 | -4.87 | 56.92 | 43.06 | 65.90 | 6.033 | 4.582 | 51.09 | 66.1 |
| 1.2 | 17.69 | 26.19 | -7.34 | 57.27 | 46.69 | 54.93 | 5.767 | 4.592 | 55.85 | 66.3 |
| 1.3 | 11.57 | 22.84 | -5.75 | 56.51 | 49.37 | 48.96 | 5.570 | 4.633 | 61.05 | 66.2 |
| 1.4 | 6.08 | 18.53 | -5.71 | 54.26 | 51.66 | 46.87 | 5.368 | 4.744 | 67.32 | 66.5 |
| 1.5 | 1.56 | 12.74 | -7.90 | 51.56 | 52.91 | 45.07 | 5.100 | 4.887 | 74.29 | 67.1 |
| 1.6 | -2.50 | 6.45 | -11.08 | 48.55 | 51.95 | 42.10 | 4.755 | 4.999 | 81.06 | 67.7 |
| 1.7 | -6.01 | 1.10 | -13.85 | 45.00 | 49.12 | 37.35 | 4.360 | 5.026 | 86.60 | 68.2 |
| 1.8 | -8.60 | -2.79 | -14.46 | 40.95 | 45.28 | 31.58 | 3.974 | 4.941 | 90.14 | 68.2 |
| 1.9 | -9.83 | -4.99 | -12.67 | 36.87 | 41.12 | 26.90 | 3.673 | 4.760 | 91.66 | 67.4 |
| 2.0 | -9.90 | -5.52 | -9.97 | 33.82 | 37.75 | 24.54 | 3.512 | 4.560 | 92.44 | 66.1 |
| 2.1 | -10.10 | -5.57 | -8.07 | 32.14 | 36.01 | 24.26 | 3.456 | 4.456 | 94.85 | 65.3 |
| 2.2 | -11.26 | -6.49 | -7.90 | 30.86 | 35.24 | 24.70 | 3.384 | 4.472 | 99.72 | 65.5 |
| 2.3 | -13.06 | -8.19 | -8.87 | 29.01 | 34.25 | 24.44 | 3.230 | 4.525 | 105.48 | 66.4 |
| 2.4 | -14.77 | -10.04 | -9.89 | 26.19 | 32.90 | 23.50 | 3.024 | 4.551 | 110.71 | 67.3 |
| 2.5 | -15.51 | -12.16 | -10.94 | 22.63 | 31.27 | 22.42 | 2.796 | 4.549 | 115.25 | 68.3 |
| 2.6 | -14.89 | -14.33 | -12.27 | 19.35 | 28.71 | 20.86 | 2.548 | 4.508 | 118.80 | 69.2 |
| 2.7 | -13.64 | -15.48 | -13.28 | 17.14 | 25.38 | 18.48 | 2.306 | 4.410 | 120.68 | 69.8 |
| 2.8 | -12.56 | -15.42 | -13.38 | 15.85 | 22.49 | 15.77 | 2.111 | 4.271 | 121.22 | 69.8 |
| 2.9 | -11.97 | -15.18 | -12.64 | 15.02 | 20.55 | 13.37 | 1.970 | 4.140 | 121.70 | 69.8 |
| 3.0 | -11.93 | -15.48 | -11.44 | 14.20 | 18.89 | 11.57 | 1.841 | 4.042 | 122.90 | 69.9 |
| 3.1 | -12.13 | -15.96 | -10.10 | 12.93 | 16.68 | 10.41 | 1.690 | 3.948 | 124.05 | 70.2 |
| 3.2 | -12.02 | -15.74 | -8.92 | 11.21 | 13.99 | 9.82 | 1.529 | 3.817 | 123.79 | 70.3 |
| 3.3 | -11.25 | -14.59 | -8.10 | 9.50 | 11.71 | 9.58 | 1.407 | 3.646 | 121.94 | 69.9 |
| 3.4 | -10.02 | -13.20 | -7.67 | 8.35 | 10.35 | 9.39 | 1.345 | 3.479 | 119.90 | 69.0 |
| 3.5 | -8.92 | -12.23 | -7.45 | 7.88 | 9.54 | 9.01 | 1.313 | 3.355 | 119.01 | 68.0 |
| 3.6 | -8.30 | -11.58 | -7.16 | 7.66 | 8.69 | 8.48 | 1.270 | 3.260 | 118.95 | 67.4 |
| 3.7 | -7.95 | -10.89 | -6.74 | 7.26 | 7.78 | 7.98 | 1.213 | 3.162 | 118.57 | 67.0 |
| 3.8 | -7.55 | -10.10 | -6.22 | 6.70 | 7.01 | 7.65 | 1.166 | 3.052 | 117.56 | 66.4 |
| 3.9 | -7.02 | -9.36 | -5.79 | 6.19 | 6.40 | 7.57 | 1.140 | 2.947 | 116.50 | 65.5 |
| 4.0 | -6.43 | -8.67 | -5.64 | 5.82 | 5.87 | 7.61 | 1.125 | 2.860 | 115.95 | 64.6 |
| 4.1 | -5.90 | -7.97 | -5.79 | 5.60 | 5.41 | 7.49 | 1.106 | 2.789 | 115.90 | 64.0 |
| 4.2 | -5.51 | -7.28 | -5.96 | 5.46 | 5.07 | 7.03 | 1.075 | 2.721 | 115.85 | 63.5 |
| 4.3 | -5.18 | -6.65 | -5.90 | 5.27 | 4.83 | 6.37 | 1.039 | 2.643 | 115.21 | 62.8 |
| 4.4 | -4.83 | -6.06 | -5.53 | 5.06 | 4.67 | 5.74 | 1.011 | 2.548 | 113.65 | 61.7 |
| 4.5 | -4.43 | -5.52 | -4.93 | 4.90 | 4.61 | 5.34 | 1.011 | 2.446 | 111.57 | 59.7 |
| 4.6 | -4.02 | -5.07 | -4.33 | 4.81 | 4.63 | 5.30 | 1.042 | 2.358 | 109.94 | 57.2 |
| 4.7 | -3.59 | -4.73 | -3.98 | 4.86 | 4.69 | 5.54 | 1.093 | 2.301 | 109.60 | 54.9 |
| 4.8 | -3.28 | -4.49 | -3.99 | 5.09 | 4.77 | 5.79 | 1.142 | 2.285 | 111.16 | 53.5 |
| 4.9 | -3.22 | -4.34 | -4.22 | 5.36 | 4.85 | 5.79 | 1.161 | 2.297 | 114.06 | 53.3 |
| 5.0 | -3.29 | -4.29 | -4.35 | 5.49 | 4.90 | 5.54 | 1.153 | 2.303 | 116.71 | 53.7 |
| 5.1 | -3.31 | -4.31 | -4.33 | 5.59 | 4.88 | 5.32 | 1.144 | 2.300 | 118.90 | 53.8 |
| 5.2 | -3.45 | -4.35 | -4.40 | 5.84 | 4.79 | 5.19 | 1.139 | 2.316 | 122.06 | 54.4 |
| 5.3 | -3.99 | -4.40 | -4.59 | 6.00 | 4.65 | 4.90 | 1.101 | 2.353 | 126.42 | 56.0 |
| 5.4 | -4.68 | -4.48 | -4.63 | 5.64 | 4.45 | 4.39 | 1.017 | 2.373 | 129.89 | 58.3 |
| 5.5 | -5.00 | -4.56 | -4.40 | 4.86 | 4.13 | 3.92 | 0.918 | 2.345 | 130.70 | 60.0 |
| 5.6 | -4.87 | -4.52 | -4.09 | 4.18 | 3.68 | 3.68 | 0.842 | 2.281 | 129.49 | 60.8 |
| 5.7 | -4.64 | -4.28 | -3.90 | 3.75 | 3.23 | 3.55 | 0.792 | 2.214 | 127.91 | 60.9 |
| 5.8 | -4.46 | -3.90 | -3.82 | 3.42 | 2.92 | 3.37 | 0.752 | 2.150 | 126.42 | 60.9 |
| 5.9 | -4.31 | -3.50 | -3.69 | 3.07 | 2.80 | 3.09 | 0.717 | 2.084 | 124.64 | 60.6 |
| 6.0 | -4.10 | -3.21 | -3.42 | 2.70 | 2.81 | 2.80 | 0.689 | 2.013 | 122.39 | 60.0 |
| 6.1 | -3.77 | -3.06 | -3.06 | 2.35 | 2.81 | 2.64 | 0.672 | 1.936 | 119.68 | 58.9 |
| 6.2 | -3.35 | -2.93 | -2.71 | 2.13 | 2.72 | 2.66 | 0.673 | 1.857 | 116.68 | 57.0 |
| 6.3 | -2.93 | -2.72 | -2.49 | 2.09 | 2.60 | 2.78 | 0.696 | 1.788 | 114.16 | 54.4 |
| 6.4 | -2.65 | -2.46 | -2.39 | 2.16 | 2.56 | 2.90 | 0.729 | 1.742 | 112.97 | 51.9 |
| 6.5 | -2.51 | -2.22 | -2.39 | 2.21 | 2.59 | 2.99 | 0.756 | 1.716 | 113.03 | 50.1 |
| 6.6 | -2.38 | -2.01 | -2.45 | 2.17 | 2.68 | 3.00 | 0.771 | 1.696 | 113.44 | 49.0 |
| 6.7 | -2.19 | -1.87 | -2.53 | 2.13 | 2.83 | 2.91 | 0.783 | 1.676 | 113.79 | 48.0 |
| 6.8 | -1.97 | -1.84 | -2.54 | 2.14 | 3.00 | 2.75 | 0.794 | 1.658 | 114.24 | 47.0 |
| 6.9 | -1.79 | -1.90 | -2.48 | 2.24 | 3.10 | 2.59 | 0.805 | 1.644 | 114.95 | 46.2 |
| 7.0 | -1.69 | -1.97 | -2.38 | 2.40 | 3.11 | 2.48 | 0.814 | 1.637 | 116.12 | 45.6 |
| 7.1 | -1.72 | -2.01 | -2.31 | 2.54 | 3.06 | 2.39 | 0.815 | 1.636 | 117.72 | 45.6 |
| 7.2 | -1.82 | -1.98 | -2.23 | 2.55 | 3.01 | 2.28 | 0.803 | 1.629 | 118.88 | 45.9 |
| 7.3 | -1.83 | -1.92 | -2.12 | 2.46 | 3.05 | 2.17 | 0.795 | 1.609 | 119.06 | 45.7 |
| 7.4 | -1.74 | -1.94 | -1.97 | 2.41 | 3.15 | 2.09 | 0.802 | 1.590 | 119.23 | 44.9 |
| 7.5 | -1.66 | -2.09 | -1.81 | 2.46 | 3.23 | 2.06 | 0.815 | 1.587 | 120.61 | 44.3 |
| 7.6 | -1.67 | -2.31 | -1.65 | 2.56 | 3.20 | 2.07 | 0.817 | 1.596 | 122.92 | 44.2 |
| 7.7 | -1.76 | -2.51 | -1.50 | 2.61 | 3.02 | 2.15 | 0.807 | 1.605 | 125.25 | 44.4 |
| 7.8 | -1.87 | -2.60 | -1.43 | 2.60 | 2.75 | 2.31 | 0.792 | 1.611 | 127.35 | 45.0 |
| 7.9 | -1.98 | -2.55 | -1.50 | 2.53 | 2.49 | 2.47 | 0.773 | 1.615 | 129.30 | 46.0 |
| 8.0 | -2.08 | -2.42 | -1.66 | 2.43 | 2.33 | 2.54 | 0.752 | 1.618 | 131.19 | 47.1 |
| 8.1 | -2.15 | -2.33 | -1.84 | 2.28 | 2.27 | 2.50 | 0.724 | 1.622 | 133.20 | 48.4 |
| 8.2 | -2.16 | -2.30 | -2.02 | 2.11 | 2.21 | 2.37 | 0.687 | 1.622 | 134.79 | 49.9 |
| 8.3 | -2.11 | -2.29 | -2.11 | 1.97 | 2.14 | 2.13 | 0.646 | 1.609 | 135.32 | 51.2 |
| 8.4 | -2.08 | -2.30 | -2.07 | 1.90 | 2.04 | 1.87 | 0.611 | 1.588 | 135.20 | 52.2 |
| 8.5 | -2.11 | -2.29 | -1.95 | 1.81 | 1.91 | 1.69 | 0.576 | 1.564 | 134.77 | 53.2 |
| 8.6 | -2.12 | -2.24 | -1.80 | 1.64 | 1.77 | 1.58 | 0.543 | 1.533 | 133.61 | 54.0 |
| 8.7 | -2.06 | -2.17 | -1.67 | 1.46 | 1.65 | 1.54 | 0.519 | 1.494 | 131.77 | 54.2 |
| 8.8 | -1.94 | -2.09 | -1.57 | 1.33 | 1.55 | 1.54 | 0.505 | 1.457 | 129.96 | 53.9 |
| 8.9 | -1.83 | -2.00 | -1.53 | 1.25 | 1.46 | 1.53 | 0.496 | 1.425 | 128.54 | 53.6 |
| 9.0 | -1.74 | -1.90 | -1.49 | 1.19 | 1.39 | 1.50 | 0.488 | 1.395 | 127.21 | 53.1 |
| 9.1 | -1.66 | -1.79 | -1.44 | 1.14 | 1.36 | 1.49 | 0.486 | 1.366 | 126.03 | 52.4 |
| 9.2 | -1.59 | -1.73 | -1.42 | 1.10 | 1.37 | 1.49 | 0.489 | 1.349 | 125.78 | 51.8 |
| 9.3 | -1.53 | -1.74 | -1.44 | 1.05 | 1.36 | 1.48 | 0.482 | 1.343 | 126.59 | 52.1 |
| 9.4 | -1.48 | -1.75 | -1.48 | 0.99 | 1.28 | 1.40 | 0.459 | 1.334 | 127.10 | 53.3 |
| 9.5 | -1.41 | -1.72 | -1.46 | 0.94 | 1.16 | 1.28 | 0.429 | 1.309 | 126.08 | 54.5 |
| 9.6 | -1.34 | -1.63 | -1.39 | 0.88 | 1.06 | 1.18 | 0.409 | 1.272 | 123.76 | 54.7 |
| 9.7 | -1.25 | -1.53 | -1.30 | 0.84 | 1.00 | 1.13 | 0.401 | 1.233 | 121.20 | 54.1 |
| 9.8 | -1.16 | -1.43 | -1.24 | 0.82 | 0.97 | 1.11 | 0.402 | 1.200 | 119.15 | 52.9 |
| 9.9 | -1.09 | -1.36 | -1.19 | 0.83 | 0.94 | 1.08 | 0.406 | 1.173 | 117.73 | 51.7 |
| 10.0 | -1.05 | -1.29 | -1.15 | 0.84 | 0.93 | 1.05 | 0.409 | 1.152 | 116.79 | 50.7 |
| 10.1 | -1.03 | -1.24 | -1.10 | 0.84 | 0.92 | 1.04 | 0.410 | 1.136 | 116.33 | 50.1 |
| 10.2 | -1.02 | -1.20 | -1.08 | 0.80 | 0.91 | 1.02 | 0.405 | 1.123 | 116.08 | 50.1 |
| 10.5 | -0.84 | -1.08 | -1.01 | 0.70 | 0.81 | 0.88 | 0.376 | 1.056 | 112.38 | 50.0 |
| 11.0 | -0.68 | -0.91 | -0.75 | 0.71 | 0.82 | 0.73 | 0.389 | 0.966 | 107.67 | 45.5 |
| 11.5 | -0.50 | -0.75 | -0.55 | 0.52 | 0.59 | 0.67 | 0.348 | 0.849 | 98.96 | 45.1 |
| 12.0 | -0.30 | -0.48 | -0.34 | 0.56 | 0.56 | 0.68 | 0.410 | 0.736 | 89.55 | 35.3 |
| 12.5 | -0.20 | -0.32 | -0.30 | 0.61 | 0.61 | 0.72 | 0.463 | 0.699 | 88.56 | 29.6 |
| 13.0 | -0.18 | -0.32 | -0.30 | 0.57 | 0.61 | 0.69 | 0.454 | 0.688 | 90.59 | 29.8 |
| 13.5 | -0.09 | -0.25 | -0.26 | 0.51 | 0.53 | 0.56 | 0.430 | 0.621 | 84.95 | 29.1 |
| 14.0 | -0.02 | -0.17 | -0.13 | 0.54 | 0.53 | 0.52 | 0.465 | 0.570 | 80.91 | 24.9 |
| 14.5 | -0.03 | -0.11 | -0.07 | 0.47 | 0.46 | 0.48 | 0.449 | 0.524 | 77.05 | 24.4 |
| 15.0 | 0.02 | -0.05 | -0.07 | 0.39 | 0.42 | 0.46 | 0.442 | 0.479 | 72.84 | 23.3 |
| 15.5 | 0.12 | 0.02 | 0.00 | 0.38 | 0.39 | 0.37 | 0.465 | 0.411 | 64.54 | 19.8 |
| 16.0 | 0.16 | 0.07 | 0.10 | 0.40 | 0.39 | 0.32 | 0.499 | 0.373 | 60.46 | 16.5 |
| 16.5 | 0.14 | 0.08 | 0.14 | 0.36 | 0.36 | 0.37 | 0.500 | 0.363 | 60.64 | 16.0 |
| 17.0 | 0.19 | 0.12 | 0.15 | 0.29 | 0.32 | 0.29 | 0.495 | 0.301 | 51.80 | 14.9 |
| 17.5 | 0.24 | 0.16 | 0.21 | 0.25 | 0.26 | 0.24 | 0.513 | 0.244 | 43.36 | 12.7 |
| 18.0 | 0.28 | 0.23 | 0.29 | 0.22 | 0.24 | 0.24 | 0.557 | 0.210 | 38.30 | 9.8 |
| 18.5 | 0.33 | 0.27 | 0.34 | 0.19 | 0.22 | 0.22 | 0.588 | 0.179 | 33.51 | 8.0 |
| 19.0 | 0.37 | 0.29 | 0.35 | 0.17 | 0.19 | 0.21 | 0.601 | 0.157 | 30.22 | 7.2 |
| 19.5 | 0.43 | 0.37 | 0.40 | 0.16 | 0.15 | 0.19 | 0.645 | 0.128 | 25.40 | 5.3 |
| 20.0 | 0.47 | 0.41 | 0.42 | 0.15 | 0.17 | 0.19 | 0.670 | 0.126 | 25.47 | 4.5 |
| 20.5 | 0.49 | 0.42 | 0.45 | 0.13 | 0.13 | 0.16 | 0.682 | 0.103 | 21.42 | 4.0 |

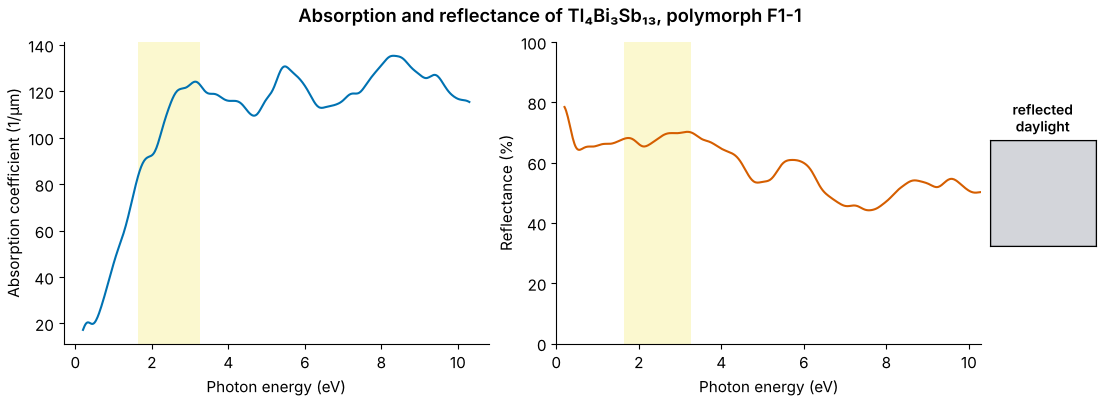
The absorption coefficient of the mean permittivity (left), and the reflectance face on as a mean over polarisations, smoothed by 0.05 eV (middle). Yellow marks the visible range. The square is the colour of reflected daylight.

Reflected daylight has the CIELAB coordinates L* 85, a* 1, b* -3, which is light grey.

#### Energy loss and films

A fast electron loses energy in proportion to −Im(1/ε), which peaks at a plasmon, where ε₁ passes through zero. A peak at which ε₁ stays far from zero comes from transitions between bands, and the main plasmon can lie above the range shown. Local fields, which are left out, move such peaks.

A free-standing film of thickness d passes the share |(1 − r²) e^(iδ) / (1 − r² e^(2iδ))|² of the light, with r = (√ε − 1)/(√ε + 1) and δ = 2π √ε d/λ. The table gives it in %, for the mean permittivity.

| Wavelength (nm) | 5 nm | 20 nm | 50 nm |
| --- | --- | --- | --- |
| 193 | 64.3 | 14.8 | 0.6 |
| 248 | 52.4 | 9.6 | 0.3 |
| 355 | 45.7 | 6.6 | 0.2 |
| 405 | 36.9 | 4.4 | 0.1 |
| 486 | 29.0 | 3.4 | 0.1 |
| 589 | 29.5 | 4.4 | 0.3 |
| 656 | 28.7 | 4.3 | 0.3 |
| 1064 | 30.9 | 5.8 | 1.2 |
| 1550 | 38.3 | 8.3 | 2.4 |
| 2500 | 54.3 | 16.4 | 4.9 |

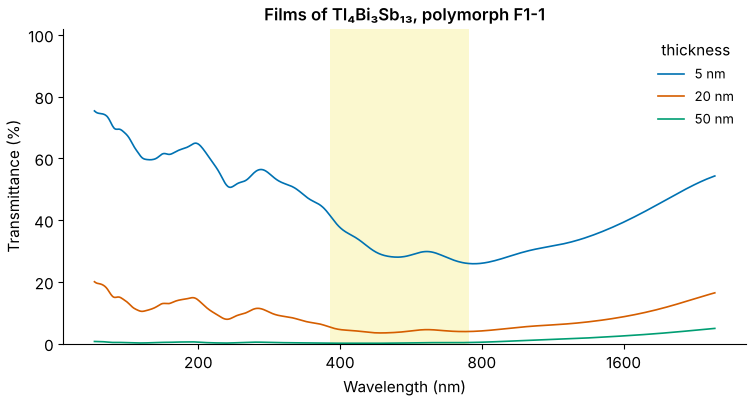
The transmittance of free-standing films of fine grains. Yellow marks the visible range.

#### Error bars

Each value was found again on each mesh alone. Its error bar is their standard deviation. The meshes are close to each other, and all have the same count along a₃, so that covers only part of the sampling's error, and not the smearing, the functional or the assumed damping.

|  | Value | 2×2×2 | 3×2×2 | 3×3×2 | ± |
| --- | --- | --- | --- | --- | --- |
| Plasma edge along x, where ε₁ first rises through zero (eV) | 0.34 | left out | 0.11 | 0.46 | 0.25 |
| Plasma energy of the free electrons, as a root mean square (eV) | 2.07 | left out | 1.30 | 2.63 | 0.94 |
| Least principal plasma energy (eV) | 1.65 | left out | 0.58 | 1.95 | 0.97 |
| Greatest principal plasma energy (eV) | 2.45 | left out | 1.72 | 3.11 | 0.99 |
| Reflectance at 193 nm (%) | 51.4 | 51.8 | 51.3 | 51.1 | 0.3 |
| Reflectance at 450 nm (%) | 69.8 | 69.4 | 70.6 | 69.5 | 0.7 |
| Reflectance at 589 nm (%) | 65.3 | 64.6 | 64.4 | 67.6 | 1.8 |
| Reflectance at 1550 nm (%) | 65.4 | 65.4 | 67.4 | 63.3 | 2.0 |

#### Limits

The filling is smeared by 0.2 eV, which lowers the plasma energy of a band not much wider than that. The error bars don't cover it.

Along an axis with only two k-points symmetry can cancel the velocity, so VASP's plasma energy along it is probably too low, and a value near zero isn't a result.

The plasma energy isn't converged with the k-mesh, and so neither is the infrared.

n, k, α, the loss function and the films use the plain mean of ε, which is rough wherever ε₁ has unlike signs along the axes.



Further known sources of error: the limited number of empty bands.
